# Simulated properties of TaVCu18As3PO24, polymorph S73

The nominal charges in TaVCu18As3PO24 are Ta +5, V +5, Cu +1, As +5, P +5 and O -2. A structure search gave the polymorphs and their orderings their names. “The learned potential” is the interatomic potential of that search. Our DFT code, like VASP, is a plane-wave DFT code. These logs supplement a report on the compound, whose other calculations supply the inputs that aren't derived here.

S73, an ordered state, as relaxed in r²SCAN+rVV10 with no U, in fractional coordinates:
P1; a 8.217, b 8.225, c 9.579, α 104.6, β 104.4, γ 109.8
Ta 0.496 0.509 0.500
V 0.157 0.848 0.501
Cu 0.407 0.036 0.333
Cu 0.369 0.077 0.827
Cu 0.583 0.955 0.164
Cu 0.969 0.597 0.669
Cu 0.008 0.002 0.255
Cu 0.999 0.994 0.745
Cu 0.755 0.728 0.347
Cu 0.717 0.746 0.837
Cu 0.928 0.635 0.175
Cu 0.279 0.250 0.655
Cu 0.328 0.659 0.252
Cu 0.345 0.677 0.750
Cu 0.086 0.387 0.340
Cu 0.051 0.420 0.838
Cu 0.258 0.287 0.164
Cu 0.617 0.920 0.661
Cu 0.664 0.321 0.238
Cu 0.685 0.341 0.763
As 0.824 0.181 0.501
As 0.509 0.496 0.001
As 0.844 0.159 0.000
P 0.177 0.827 0.001
O 0.433 0.280 0.010
O 0.370 0.892 0.988
O 0.220 0.055 0.468
O 0.269 0.437 0.529
O 0.481 0.330 0.324
O 0.522 0.652 0.165
O 0.327 0.862 0.665
O 0.036 0.819 0.854
O 0.772 0.949 0.019
O 0.725 0.570 0.992
O 0.567 0.736 0.473
O 0.614 0.111 0.520
O 0.810 0.020 0.337
O 0.862 0.322 0.162
O 0.675 0.524 0.677
O 0.354 0.483 0.837
O 0.112 0.634 0.014
O 0.055 0.228 0.981
O 0.896 0.391 0.482
O 0.949 0.784 0.534
O 0.143 0.677 0.338
O 0.185 0.968 0.149
O 0.985 0.194 0.663
O 0.682 0.144 0.839
Ta has 4 O at 1.86–1.89 Å; V has 4 O at 1.74–1.77 Å; Cu has 2 to 4 O at 1.88–2.39 Å (uncounted ones from 2.27); As has 4 O at 1.70–1.72 Å; P has 4 O at 1.54–1.55 Å.
By those neighbours, no two Ta share an anion; no two V share an anion; the Cu polyhedra share corners and edges with one another and form isolated groups; no two As share an anion; no two P share an anion. All the bonds between cations and anions together form a three-dimensional network.

A calculation below may use another cell or other axes, or relax the structure again.

## Charges and bonding of TaVCu18As3PO24 in polymorph S73

It is one ordered structure, in space group P1.

Bader's analysis divides space at the surfaces across which the electron density has no gradient, so that each nucleus has a basin. The basins were found in the density of all electrons, rebuilt from the projector-augmented waves, with the weights of Yu and Trinkle in critic2. The smooth valence density was then added up in them, since a grid can't resolve the cusps at the nuclei.

The cell has 48 atoms, and these vectors in Å, which fix the axes x, y and z and all fractional coordinates: a₁ = (8.2171, 0.0009, -0.0290); a₂ = (-2.7858, 7.7383, 0.0143); a₃ = (-2.3546, -3.4326, 8.6268). The density is that of r²SCAN+rVV10 in VASP at 600 eV, on a 3×3×2 mesh of k-points, and is tabulated on a grid of 120×120×144 points.

```
       N       E                     dE             d eps       ncg     rms          rms(c)
DAV:   1    -0.502932688918E+03   -0.50293E+03   -0.13493E+01  9160   0.437E+01    0.357E+01
DAV:   2    -0.507246953403E+03   -0.43143E+01   -0.13986E+01  8688   0.519E+01    0.428E+01
DAV:   3    -0.501531480372E+03    0.57155E+01   -0.31581E+01  8056   0.102E+02    0.239E+01
DAV:   4    -0.500816480044E+03    0.71500E+00   -0.44708E+00  7840   0.208E+01    0.113E+01
DAV:   5    -0.500015485848E+03    0.80099E+00   -0.21693E+00  7400   0.186E+01    0.542E+00
DAV:   6    -0.499798252610E+03    0.21723E+00   -0.73911E-01  8312   0.860E+00    0.354E+00
DAV:   7    -0.499696206917E+03    0.10205E+00   -0.33683E-01  9352   0.558E+00    0.219E+00
DAV:   8    -0.499680567699E+03    0.15639E-01   -0.90689E-02  8944   0.262E+00    0.154E+00
DAV:   9    -0.499676112958E+03    0.44547E-02   -0.42601E-02  8976   0.273E+00    0.802E-01
DAV:  10    -0.499674238370E+03    0.18746E-02   -0.26545E-02  7184   0.208E+00    0.418E-01
DAV:  11    -0.499674187921E+03    0.50449E-04   -0.11529E-02  7080   0.128E+00    0.281E-01
DAV:  12    -0.499674253042E+03   -0.65121E-04   -0.23758E-03  6616   0.317E-01    0.194E-01
DAV:  13    -0.499674221955E+03    0.31088E-04   -0.98154E-04  7824   0.228E-01    0.125E-01
DAV:  14    -0.499674215509E+03    0.64458E-05   -0.49428E-04  7864   0.236E-01    0.581E-02
DAV:  15    -0.499674224255E+03   -0.87462E-05   -0.15140E-04  6240   0.119E-01    0.374E-02
DAV:  16    -0.499674220603E+03    0.36519E-05   -0.51579E-05  4600   0.759E-02
   1 F= -.49967422E+03 E0= -.49967422E+03  d E =-.629948E-25
```

This is critic2's table, with the atoms in order of atomic number. Volumes are in bohr³, each of 0.14818 Å³. The last column has the valence electrons in each basin, and the columns cp, ncp and mult, which label the sites, aren't used. Nor are Pop and Lap, the sums of the whole density and its Laplacian, which the cusps spoil.

```
* Integrated atomic properties
# Integrable properties 1 to 4
# Id   cp   ncp   Name  Z   mult     Volume            Pop             Lap          electrons
  1    1    1      O    8   --   8.22346164E+01  9.16165525E+00 -6.18790012E-01  7.18546485E+00
  2    2    2      O    8   --   8.46869029E+01  9.45724734E+00  2.89205106E+00  7.44319827E+00
  3    3    3      O    8   --   8.04045971E+01  9.05545375E+00  4.20128051E-01  7.08239950E+00
  4    4    4      O    8   --   7.97740056E+01  9.15232189E+00 -1.25235329E+00  7.15251899E+00
  5    5    5      O    8   --   7.84681999E+01  9.17229976E+00 -9.78956343E-01  7.17331864E+00
  6    6    6      O    8   --   7.92507035E+01  9.17789907E+00  1.41084265E+00  7.19692400E+00
  7    7    7      O    8   --   7.72388789E+01  9.08256901E+00 -4.32185563E+00  7.10194742E+00
  8    8    8      O    8   --   7.99933530E+01  9.47838421E+00  5.78292839E-01  7.43910483E+00
  9    9    9      O    8   --   8.35298333E+01  9.18456463E+00 -7.70305708E-01  7.18160635E+00
  10   10   10     O    8   --   8.24454855E+01  9.17349820E+00  5.83063460E-02  7.18500221E+00
  11   11   11     O    8   --   7.96039611E+01  9.20554023E+00 -5.60252589E-01  7.15409490E+00
  12   12   12     O    8   --   8.22516228E+01  9.15722694E+00 -9.98374167E-01  7.18198746E+00
  13   13   13     O    8   --   7.78526107E+01  9.16513652E+00 -1.18274263E+00  7.19169246E+00
  14   14   14     O    8   --   7.83752072E+01  9.16422872E+00 -2.28239192E-01  7.19350436E+00
  15   15   15     O    8   --   7.83571171E+01  9.18569381E+00 -4.67762034E+00  7.17320462E+00
  16   16   16     O    8   --   7.92366080E+01  9.16826990E+00 -3.98917897E+00  7.19706872E+00
  17   17   17     O    8   --   8.47215173E+01  9.45879098E+00 -8.75354299E-01  7.44328466E+00
  18   18   18     O    8   --   8.35636703E+01  9.15565352E+00 -2.04365613E+00  7.18168845E+00
  19   19   19     O    8   --   8.22074381E+01  9.15144143E+00  1.36988692E+00  7.18117787E+00
  20   20   20     O    8   --   8.02574091E+01  9.18906747E+00  8.49649749E-01  7.08315785E+00
  21   21   21     O    8   --   7.72117758E+01  9.09450930E+00 -3.11096374E+00  7.10192697E+00
  22   22   22     O    8   --   7.98600562E+01  9.46259498E+00 -4.08176917E-01  7.43790903E+00
  23   23   23     O    8   --   7.79181867E+01  9.17603674E+00  8.92718619E-01  7.19084184E+00
  24   24   24     O    8   --   7.84077140E+01  9.19300927E+00 -2.28608973E+00  7.19308868E+00
  25   25   25     P    15  --   2.03880909E+01  1.19308840E+01  9.23074023E-01  1.29604984E+00
  26   26   26     V    23  --   5.17469773E+01  2.10459776E+01 -1.88604234E+00  1.09123409E+01
  27   27   27     Cu   29  --   7.95715426E+01  2.75486279E+01  5.78162248E-01  1.03082683E+01
  28   28   28     Cu   29  --   8.18379410E+01  3.19298977E+01 -4.73777370E+00  1.03229671E+01
  29   29   29     Cu   29  --   8.10658945E+01  2.72845389E+01  2.17820422E-01  1.03228030E+01
  30   30   30     Cu   29  --   7.94263337E+01  2.70814513E+01  2.02983659E+00  1.03100351E+01
  31   31   31     Cu   29  --   8.23971212E+01  2.83569804E+01 -9.54247292E-01  1.02743465E+01
  32   32   32     Cu   29  --   8.18827485E+01  2.77707576E+01 -2.40263540E+00  1.02710865E+01
  33   33   33     Cu   29  --   8.12480689E+01  2.72499744E+01  9.31030149E-01  1.03058948E+01
  34   34   34     Cu   29  --   8.16486528E+01  2.71480340E+01 -2.76081720E-01  1.03452371E+01
  35   35   35     Cu   29  --   8.14351936E+01  2.82850246E+01  4.53279701E-01  1.03224141E+01
  36   36   36     Cu   29  --   8.13152454E+01  2.75068427E+01  1.09981060E+00  1.03048674E+01
  37   37   37     Cu   29  --   8.26155615E+01  2.89733220E+01  3.61864786E+00  1.02838757E+01
  38   38   38     Cu   29  --   8.24472234E+01  2.83269187E+01  4.91403360E+00  1.02829198E+01
  39   39   39     Cu   29  --   7.99859248E+01  2.73351889E+01  2.01442745E-01  1.03182126E+01
  40   40   40     Cu   29  --   8.11820275E+01  2.71201586E+01  1.38324155E+00  1.03241618E+01
  41   41   41     Cu   29  --   8.17610973E+01  2.71987307E+01 -6.66517066E-01  1.03447597E+01
  42   42   42     Cu   29  --   7.98687621E+01  2.80939427E+01  1.14267584E+00  1.03182280E+01
  43   43   43     Cu   29  --   8.44966974E+01  2.70286238E+01  2.80059421E-01  1.02843674E+01
  44   44   44     Cu   29  --   8.41455076E+01  3.00630491E+01  9.60249261E+00  1.02820213E+01
  45   45   45     As   33  --   5.15956546E+01  3.06667302E+01  3.22633430E-02  1.22961781E+01
  46   46   46     As   33  --   5.20642577E+01  2.93300279E+01 -6.09562457E-01  1.22847978E+01
  47   47   47     As   33  --   5.17601080E+01  3.13448086E+01  1.31574928E+00  1.22821985E+01
  48   48   48     Ta   73  --   7.54870823E+01  6.86683303E+01  2.64027346E+00  1.03558567E+01
------------------------------------------------------------------------------------------------
  Sum                            3.69922518E+03  9.18311916E+02 -1.11386456E-11  4.18000001E+02
```

critic2 took 4.8 s, reading the grids included, with 16 threads (AMD EPYC).

The basins hold 418.000 of the cell's 418 valence electrons, and fill 548.17 of its 548.17 Å³. An atom's charge is the valence count that the calculation gives it, less the electrons N in its basin. Its radius is that of a sphere of the basin's volume.

| Site | Atoms | Fractional position | Valence | N | Charge (e) | Volume (Å³) | Radius (Å) |
| --- | --- | --- | --- | --- | --- | --- | --- |
| Ta | 1 | 0.496 0.509 0.500 | 13 | 10.356 | +2.644 | 11.19 | 1.39 |
| V | 1 | 0.157 0.848 0.501 | 13 | 10.912 | +2.088 | 7.67 | 1.22 |
| Cu1 | 1 | 0.407 0.036 0.333 | 11 | 10.308 | +0.692 | 11.79 | 1.41 |
| Cu2 | 1 | 0.369 0.077 0.827 | 11 | 10.323 | +0.677 | 12.13 | 1.43 |
| Cu3 | 1 | 0.583 0.955 0.164 | 11 | 10.323 | +0.677 | 12.01 | 1.42 |
| Cu4 | 1 | 0.969 0.597 0.669 | 11 | 10.310 | +0.690 | 11.77 | 1.41 |
| Cu5 | 1 | 0.008 0.002 0.255 | 11 | 10.274 | +0.726 | 12.21 | 1.43 |
| Cu6 | 1 | 0.999 0.994 0.745 | 11 | 10.271 | +0.729 | 12.13 | 1.43 |
| Cu7 | 1 | 0.755 0.728 0.347 | 11 | 10.306 | +0.694 | 12.04 | 1.42 |
| Cu8 | 1 | 0.717 0.746 0.837 | 11 | 10.345 | +0.655 | 12.10 | 1.42 |
| Cu9 | 1 | 0.928 0.635 0.175 | 11 | 10.322 | +0.678 | 12.07 | 1.42 |
| Cu10 | 1 | 0.279 0.250 0.655 | 11 | 10.305 | +0.695 | 12.05 | 1.42 |
| Cu11 | 1 | 0.328 0.659 0.252 | 11 | 10.284 | +0.716 | 12.24 | 1.43 |
| Cu12 | 1 | 0.345 0.677 0.750 | 11 | 10.283 | +0.717 | 12.22 | 1.43 |
| Cu13 | 1 | 0.086 0.387 0.340 | 11 | 10.318 | +0.682 | 11.85 | 1.41 |
| Cu14 | 1 | 0.051 0.420 0.838 | 11 | 10.324 | +0.676 | 12.03 | 1.42 |
| Cu15 | 1 | 0.258 0.287 0.164 | 11 | 10.345 | +0.655 | 12.12 | 1.42 |
| Cu16 | 1 | 0.617 0.920 0.661 | 11 | 10.318 | +0.682 | 11.84 | 1.41 |
| Cu17 | 1 | 0.664 0.321 0.238 | 11 | 10.284 | +0.716 | 12.52 | 1.44 |
| Cu18 | 1 | 0.685 0.341 0.763 | 11 | 10.282 | +0.718 | 12.47 | 1.44 |
| As1 | 1 | 0.824 0.181 0.501 | 15 | 12.296 | +2.704 | 7.65 | 1.22 |
| As2 | 1 | 0.509 0.496 0.001 | 15 | 12.285 | +2.715 | 7.72 | 1.23 |
| As3 | 1 | 0.844 0.159 0.000 | 15 | 12.282 | +2.718 | 7.67 | 1.22 |
| P | 1 | 0.177 0.827 0.001 | 5 | 1.296 | +3.704 | 3.02 | 0.90 |
| O1 | 1 | 0.433 0.280 0.010 | 6 | 7.186 | -1.186 | 12.19 | 1.43 |
| O2 | 1 | 0.370 0.892 0.988 | 6 | 7.443 | -1.443 | 12.55 | 1.44 |
| O3 | 1 | 0.220 0.055 0.468 | 6 | 7.082 | -1.082 | 11.91 | 1.42 |
| O4 | 1 | 0.269 0.437 0.529 | 6 | 7.152 | -1.152 | 11.82 | 1.41 |
| O5 | 1 | 0.481 0.330 0.324 | 6 | 7.173 | -1.173 | 11.63 | 1.41 |
| O6 | 1 | 0.522 0.652 0.165 | 6 | 7.197 | -1.197 | 11.74 | 1.41 |
| O7 | 1 | 0.327 0.862 0.665 | 6 | 7.102 | -1.102 | 11.45 | 1.40 |
| O8 | 1 | 0.036 0.819 0.854 | 6 | 7.439 | -1.439 | 11.85 | 1.41 |
| O9 | 1 | 0.772 0.949 0.019 | 6 | 7.182 | -1.182 | 12.38 | 1.44 |
| O10 | 1 | 0.725 0.570 0.992 | 6 | 7.185 | -1.185 | 12.22 | 1.43 |
| O11 | 1 | 0.567 0.736 0.473 | 6 | 7.154 | -1.154 | 11.80 | 1.41 |
| O12 | 1 | 0.614 0.111 0.520 | 6 | 7.182 | -1.182 | 12.19 | 1.43 |
| O13 | 1 | 0.810 0.020 0.337 | 6 | 7.192 | -1.192 | 11.54 | 1.40 |
| O14 | 1 | 0.862 0.322 0.162 | 6 | 7.194 | -1.194 | 11.61 | 1.40 |
| O15 | 1 | 0.675 0.524 0.677 | 6 | 7.173 | -1.173 | 11.61 | 1.40 |
| O16 | 1 | 0.354 0.483 0.837 | 6 | 7.197 | -1.197 | 11.74 | 1.41 |
| O17 | 1 | 0.112 0.634 0.014 | 6 | 7.443 | -1.443 | 12.55 | 1.44 |
| O18 | 1 | 0.055 0.228 0.981 | 6 | 7.182 | -1.182 | 12.38 | 1.44 |
| O19 | 1 | 0.896 0.391 0.482 | 6 | 7.181 | -1.181 | 12.18 | 1.43 |
| O20 | 1 | 0.949 0.784 0.534 | 6 | 7.083 | -1.083 | 11.89 | 1.42 |
| O21 | 1 | 0.143 0.677 0.338 | 6 | 7.102 | -1.102 | 11.44 | 1.40 |
| O22 | 1 | 0.185 0.968 0.149 | 6 | 7.438 | -1.438 | 11.83 | 1.41 |
| O23 | 1 | 0.985 0.194 0.663 | 6 | 7.191 | -1.191 | 11.55 | 1.40 |
| O24 | 1 | 0.682 0.144 0.839 | 6 | 7.193 | -1.193 | 11.62 | 1.41 |

For an error bar the charges were found again in r²SCAN with lighter settings: 500 eV, a 2×2×2 mesh, a grid of 100×100×120 points and no rVV10.

```
* Integrated atomic properties
# Integrable properties 1 to 4
# Id   cp   ncp   Name  Z   mult     Volume            Pop             Lap          electrons
  1    1    1      O    8   --   8.22172160E+01  9.23973386E+00 -3.00971505E+00  7.18396683E+00
  2    2    2      O    8   --   8.46532343E+01  9.42710616E+00  1.54570304E-01  7.43887793E+00
  3    3    3      O    8   --   8.03115493E+01  9.05671532E+00 -1.09268540E+00  7.07795462E+00
  4    4    4      O    8   --   7.97043376E+01  9.13155040E+00 -2.62018778E+00  7.15057968E+00
  5    5    5      O    8   --   7.83685410E+01  9.41841445E+00  3.43803682E+00  7.17042856E+00
  6    6    6      O    8   --   7.91890388E+01  9.21836537E+00  2.34544405E+00  7.19535712E+00
  7    7    7      O    8   --   7.71311048E+01  9.09691663E+00  1.60471143E+00  7.09718304E+00
  8    8    8      O    8   --   7.98772453E+01  9.39613186E+00 -8.87701410E-01  7.43439775E+00
  9    9    9      O    8   --   8.35240350E+01  9.20513991E+00 -9.35347872E-01  7.18038617E+00
  10   10   10     O    8   --   8.24268566E+01  9.17432634E+00 -2.76128656E-01  7.18349270E+00
  11   11   11     O    8   --   7.95346643E+01  9.16422570E+00 -4.17599073E+00  7.15217493E+00
  12   12   12     O    8   --   8.22098361E+01  9.16467459E+00  4.17469108E-01  7.18015867E+00
  13   13   13     O    8   --   7.78062818E+01  9.18980381E+00 -5.07458085E-01  7.19016243E+00
  14   14   14     O    8   --   7.83031223E+01  9.20006923E+00  1.50818244E+00  7.19130191E+00
  15   15   15     O    8   --   7.82590928E+01  9.14541934E+00  1.38154023E+00  7.17049467E+00
  16   16   16     O    8   --   7.91672739E+01  9.18140715E+00  3.35463136E-01  7.19526417E+00
  17   17   17     O    8   --   8.46912377E+01  9.40742074E+00  1.72054019E+00  7.43909572E+00
  18   18   18     O    8   --   8.35395050E+01  9.13910954E+00  2.25946789E-01  7.17981569E+00
  19   19   19     O    8   --   8.21812402E+01  9.15100535E+00 -1.15075314E+00  7.17998560E+00
  20   20   20     O    8   --   8.01616807E+01  9.07010580E+00  1.02376121E+00  7.07874704E+00
  21   21   21     O    8   --   7.71026369E+01  9.04143249E+00  5.09513034E-01  7.09703231E+00
  22   22   22     O    8   --   7.97348957E+01  9.42852960E+00 -2.95449031E+00  7.43299503E+00
  23   23   23     O    8   --   7.78734052E+01  9.13384017E+00  2.13432567E+00  7.18945684E+00
  24   24   24     O    8   --   7.83312599E+01  9.14063250E+00  7.66053164E-01  7.19069144E+00
  25   25   25     P    15  --   2.06521188E+01  1.10787808E+01 -1.14732964E+00  1.31435485E+00
  26   26   26     V    23  --   5.20935579E+01  2.05893605E+01 -5.43369541E-01  1.09296171E+01
  27   27   27     Cu   29  --   7.96016440E+01  2.77328546E+01 -2.76137177E+00  1.03086216E+01
  28   28   28     Cu   29  --   8.18507928E+01  2.72143377E+01 -2.91487609E-01  1.03238390E+01
  29   29   29     Cu   29  --   8.10676304E+01  2.68466720E+01 -3.02570177E-01  1.03233337E+01
  30   30   30     Cu   29  --   7.94574676E+01  2.70974468E+01 -2.50531068E-01  1.03103366E+01
  31   31   31     Cu   29  --   8.24281379E+01  2.71372273E+01  1.19055869E+00  1.02739052E+01
  32   32   32     Cu   29  --   8.19186969E+01  2.68717955E+01  1.33638805E+00  1.02706392E+01
  33   33   33     Cu   29  --   8.12187984E+01  2.71192511E+01 -1.25336378E+00  1.03054346E+01
  34   34   34     Cu   29  --   8.16641952E+01  2.69497252E+01  1.27195373E+00  1.03457602E+01
  35   35   35     Cu   29  --   8.14441694E+01  2.71561494E+01 -9.76759105E-01  1.03232424E+01
  36   36   36     Cu   29  --   8.12883841E+01  2.80337246E+01 -1.91437469E+00  1.03045526E+01
  37   37   37     Cu   29  --   8.26309027E+01  2.79524273E+01  2.79203363E+00  1.02837556E+01
  38   38   38     Cu   29  --   8.24592643E+01  2.69990710E+01  7.76159077E-01  1.02826872E+01
  39   39   39     Cu   29  --   7.99727836E+01  2.78856868E+01 -1.36977885E-01  1.03182971E+01
  40   40   40     Cu   29  --   8.11869466E+01  2.74462951E+01 -7.37005398E-01  1.03247428E+01
  41   41   41     Cu   29  --   8.17856711E+01  2.89636221E+01  4.63902292E+00  1.03454543E+01
  42   42   42     Cu   29  --   7.98685406E+01  2.69660498E+01 -9.38807872E-01  1.03186323E+01
  43   43   43     Cu   29  --   8.45449884E+01  2.68284967E+01 -1.19946882E+00  1.02851132E+01
  44   44   44     Cu   29  --   8.41952796E+01  2.68242565E+01 -1.80204180E+00  1.02827756E+01
  45   45   45     As   33  --   5.17389202E+01  2.94977753E+01 -9.42767947E-01  1.23023405E+01
  46   46   46     As   33  --   5.22187494E+01  2.92220842E+01 -9.68635098E-01  1.22912614E+01
  47   47   47     As   33  --   5.19018881E+01  2.90596033E+01  2.34604715E-01  1.22885370E+01
  48   48   48     Ta   73  --   7.57363652E+01  6.84586468E+01  3.97104224E+00  1.03627644E+01
------------------------------------------------------------------------------------------------
  Sum                            3.69922518E+03  9.00853416E+02 -5.77582426E-12  4.17999999E+02
```

critic2 took 2.5 s, reading the grids included, with 16 threads (AMD EPYC).

Then they were found with those settings in the hybrid HSE06.

```
       N       E                     dE             d eps       ncg     rms          rms(c)
DAV:   1    -0.337447139931E+03   -0.33745E+03   -0.10928E+01  6668   0.284E+01    0.785E+01
DAV:   2    -0.337000484155E+03    0.44666E+00   -0.42933E+00  5652   0.188E+01    0.813E+01
DAV:   3    -0.337095267606E+03   -0.94783E-01   -0.98682E-01  6588   0.575E+00    0.961E+01
DAV:   4    -0.337055551678E+03    0.39716E-01   -0.27692E-01  6756   0.483E+00    0.854E+01
DAV:   5    -0.337064651796E+03   -0.91001E-02   -0.62919E-02  6352   0.134E+00    0.745E+01
DAV:   6    -0.337055585089E+03    0.90667E-02   -0.89611E-03  3876   0.134E+00    0.593E+01
DAV:   7    -0.337054899662E+03    0.68543E-03   -0.79243E-03  4252   0.551E-01    0.491E+01
DAV:   8    -0.337053343313E+03    0.15563E-02   -0.14981E-03  2544   0.591E-01    0.382E+01
DAV:   9    -0.337052918215E+03    0.42510E-03   -0.15173E-03  2376   0.291E-01    0.299E+01
DAV:  10    -0.337052620040E+03    0.29818E-03   -0.81423E-04  2224   0.300E-01    0.230E+01
DAV:  11    -0.337052506687E+03    0.11335E-03   -0.66274E-04  2196   0.271E-01    0.177E+01
DAV:  12    -0.337052469656E+03    0.37031E-04   -0.65942E-04  2196   0.250E-01    0.144E+01
DAV:  13    -0.337052483429E+03   -0.13773E-04   -0.59287E-04  2136   0.244E-01    0.119E+01
DAV:  14    -0.337052508010E+03   -0.24582E-04   -0.42039E-04  2060   0.215E-01
   1 F= -.33705251E+03 E0= -.33705251E+03  d E =-.426922E-11
```

```
* Integrated atomic properties
# Integrable properties 1 to 4
# Id   cp   ncp   Name  Z   mult     Volume            Pop             Lap          electrons
  1    1    1      O    8   --   8.31247584E+01  9.25501179E+00 -2.75611385E+00  7.19964899E+00
  2    2    2      O    8   --   8.53055498E+01  9.42983558E+00  1.48328094E-01  7.44140969E+00
  3    3    3      O    8   --   8.07358420E+01  9.05439587E+00 -1.20997397E+00  7.07609276E+00
  4    4    4      O    8   --   8.04487041E+01  9.14159309E+00 -3.01381312E+00  7.16045967E+00
  5    5    5      O    8   --   7.90520254E+01  9.42431367E+00  3.38665539E+00  7.17645993E+00
  6    6    6      O    8   --   8.00561759E+01  9.23253890E+00  2.16535770E+00  7.20978250E+00
  7    7    7      O    8   --   7.76095446E+01  9.09603466E+00  1.61405556E+00  7.09707411E+00
  8    8    8      O    8   --   8.03706078E+01  9.39696881E+00 -7.98326166E-01  7.43499464E+00
  9    9    9      O    8   --   8.44524562E+01  9.21980584E+00 -9.33599741E-01  7.19551683E+00
  10   10   10     O    8   --   8.33399186E+01  9.18972224E+00 -2.03746183E-01  7.19928361E+00
  11   11   11     O    8   --   8.02786805E+01  9.17431628E+00 -4.00034874E+00  7.16204108E+00
  12   12   12     O    8   --   8.30726087E+01  9.18186637E+00  2.71057446E-01  7.19769133E+00
  13   13   13     O    8   --   7.86585098E+01  9.20496553E+00 -5.22000017E-01  7.20563170E+00
  14   14   14     O    8   --   7.91460740E+01  9.21329747E+00  1.44612634E+00  7.20498618E+00
  15   15   15     O    8   --   7.89381825E+01  9.15138487E+00  1.26613929E+00  7.17651069E+00
  16   16   16     O    8   --   8.00355132E+01  9.19565860E+00  4.42115318E-01  7.20974097E+00
  17   17   17     O    8   --   8.53451787E+01  9.41014103E+00  1.59403266E+00  7.44161579E+00
  18   18   18     O    8   --   8.44720452E+01  9.15403299E+00  2.05000375E-01  7.19506035E+00
  19   19   19     O    8   --   8.30410836E+01  9.16816662E+00 -1.03346114E+00  7.19750315E+00
  20   20   20     O    8   --   8.05871503E+01  9.06789757E+00  8.64298412E-01  7.07694457E+00
  21   21   21     O    8   --   7.75818526E+01  9.04061137E+00  5.77298449E-01  7.09699878E+00
  22   22   22     O    8   --   8.02306395E+01  9.42926564E+00 -2.83137090E+00  7.43358558E+00
  23   23   23     O    8   --   7.87270550E+01  9.14924414E+00  2.09395896E+00  7.20505459E+00
  24   24   24     O    8   --   7.91721949E+01  9.15393477E+00  6.76173468E-01  7.20433933E+00
  25   25   25     P    15  --   2.06851217E+01  1.10883031E+01 -1.15675174E+00  1.32372896E+00
  26   26   26     V    23  --   5.15990069E+01  2.04886113E+01 -5.02894964E-01  1.08354586E+01
  27   27   27     Cu   29  --   7.88881602E+01  2.77418057E+01 -2.80940852E+00  1.03173918E+01
  28   28   28     Cu   29  --   8.09544317E+01  2.72145120E+01 -3.74162782E-01  1.03238521E+01
  29   29   29     Cu   29  --   8.02921899E+01  2.68499539E+01 -3.30168447E-01  1.03262835E+01
  30   30   30     Cu   29  --   7.87449438E+01  2.71059996E+01 -2.41028281E-01  1.03187749E+01
  31   31   31     Cu   29  --   8.19609243E+01  2.71538434E+01  1.16650463E+00  1.02890567E+01
  32   32   32     Cu   29  --   8.14751942E+01  2.68903963E+01  1.25797595E+00  1.02870415E+01
  33   33   33     Cu   29  --   8.03865056E+01  2.71286430E+01 -1.09579993E+00  1.03134716E+01
  34   34   34     Cu   29  --   8.07842969E+01  2.69469532E+01  1.24897564E+00  1.03439312E+01
  35   35   35     Cu   29  --   8.05630704E+01  2.71562245E+01 -9.52276872E-01  1.03234673E+01
  36   36   36     Cu   29  --   8.04555112E+01  2.80430456E+01 -1.79086626E+00  1.03125941E+01
  37   37   37     Cu   29  --   8.21387993E+01  2.79662452E+01  3.08035326E+00  1.02970399E+01
  38   38   38     Cu   29  --   8.19705316E+01  2.70129632E+01  8.90773721E-01  1.02960955E+01
  39   39   39     Cu   29  --   7.92507986E+01  2.78932930E+01 -5.31043575E-01  1.03255427E+01
  40   40   40     Cu   29  --   8.04088071E+01  2.74491893E+01 -6.14084313E-01  1.03273609E+01
  41   41   41     Cu   29  --   8.08876429E+01  2.89609979E+01  4.67521529E+00  1.03433237E+01
  42   42   42     Cu   29  --   7.91522973E+01  2.69742561E+01 -9.60396868E-01  1.03259944E+01
  43   43   43     Cu   29  --   8.40712040E+01  2.68430741E+01 -9.84823764E-01  1.02996795E+01
  44   44   44     Cu   29  --   8.37407924E+01  2.68395506E+01 -1.62574689E+00  1.02981291E+01
  45   45   45     As   33  --   5.04320625E+01  2.94298330E+01 -9.11882120E-01  1.22327597E+01
  46   46   46     As   33  --   5.08757299E+01  2.91548243E+01 -1.01115124E+00  1.22223129E+01
  47   47   47     As   33  --   5.06011799E+01  2.89928295E+01  2.27855318E-01  1.22200760E+01
  48   48   48     Ta   73  --   7.51236312E+01  6.83935958E+01  3.89698912E+00  1.02982060E+01
------------------------------------------------------------------------------------------------
  Sum                            3.69922518E+03  9.00853947E+02  1.39448453E-11  4.17999999E+02
```

The error bar is the root of the sum of the squares of the two changes in each element's mean. It covers the settings and the choice between these two functionals, and not the choice of how to divide space.

| Element | First run (e) | Lighter settings (e) | HSE06 (e) | ± |
| --- | --- | --- | --- | --- |
| Ta | +2.644 | +2.637 | +2.702 | 0.065 |
| V | +2.088 | +2.070 | +2.165 | 0.096 |
| Cu | +0.693 | +0.693 | +0.685 | 0.008 |
| As | +2.712 | +2.706 | +2.775 | 0.069 |
| P | +3.704 | +3.686 | +3.676 | 0.021 |
| O | -1.210 | -1.208 | -1.217 | 0.009 |

Hirshfeld's rule divides space otherwise. It shares the density at each point among the atoms in proportion to their free, neutral densities, and usually gives smaller charges. Here it was applied to the smooth valence density of the first run.

```
* Integrated atomic properties
# Integrable properties 1 to 4
# Id   cp   ncp   Name  Z   mult     Volume            Pop             Lap          electrons
  1    1    1      O    8   --   5.43540137E+01  8.27386891E+00 -1.96213676E+00  6.31463721E+00
  2    2    2      O    8   --   5.36579450E+01  8.29557267E+00 -2.36765555E+00  6.26999434E+00
  3    3    3      O    8   --   5.30686608E+01  8.28634419E+00 -1.78545021E+00  6.31029304E+00
  4    4    4      O    8   --   5.23538910E+01  8.31463414E+00 -1.93037453E+00  6.30231277E+00
  5    5    5      O    8   --   5.03510900E+01  8.30853293E+00 -1.94954058E+00  6.29693848E+00
  6    6    6      O    8   --   5.16168396E+01  8.26685070E+00 -2.04701636E+00  6.30141041E+00
  7    7    7      O    8   --   5.06809513E+01  8.28989278E+00 -1.77216172E+00  6.30532302E+00
  8    8    8      O    8   --   5.02496086E+01  8.30402709E+00 -2.43009000E+00  6.25286124E+00
  9    9    9      O    8   --   5.50635444E+01  8.29909771E+00 -1.96672995E+00  6.31332170E+00
  10   10   10     O    8   --   5.44941029E+01  8.28660490E+00 -1.97195616E+00  6.31512112E+00
  11   11   11     O    8   --   5.22451528E+01  8.36642374E+00 -1.93340754E+00  6.30246772E+00
  12   12   12     O    8   --   5.42674666E+01  8.26797299E+00 -1.99423371E+00  6.30995402E+00
  13   13   13     O    8   --   5.10051889E+01  8.25521724E+00 -2.03197021E+00  6.29658192E+00
  14   14   14     O    8   --   5.12082647E+01  8.25336969E+00 -2.00375136E+00  6.29778875E+00
  15   15   15     O    8   --   5.03080360E+01  8.32213780E+00 -1.94457614E+00  6.29702400E+00
  16   16   16     O    8   --   5.16088115E+01  8.25714407E+00 -2.04683825E+00  6.30139375E+00
  17   17   17     O    8   --   5.36761713E+01  8.29714186E+00 -2.36873614E+00  6.27013201E+00
  18   18   18     O    8   --   5.50901790E+01  8.26970615E+00 -1.96742985E+00  6.31298475E+00
  19   19   19     O    8   --   5.42612386E+01  8.26270609E+00 -1.99507507E+00  6.30963784E+00
  20   20   20     O    8   --   5.29699803E+01  8.41881548E+00 -1.79812069E+00  6.30988161E+00
  21   21   21     O    8   --   5.06691740E+01  8.30178785E+00 -1.78646698E+00  6.30525743E+00
  22   22   22     O    8   --   5.01658546E+01  8.28855554E+00 -2.42784761E+00  6.25196929E+00
  23   23   23     O    8   --   5.10571387E+01  8.26693892E+00 -2.03503618E+00  6.29659845E+00
  24   24   24     O    8   --   5.12450707E+01  8.28260294E+00 -1.99631464E+00  6.29782917E+00
  25   25   25     P    15  --   9.07757126E+01  1.52365053E+01  6.16034066E+00  4.63301904E+00
  26   26   26     V    23  --   1.14402322E+02  2.27822572E+01  4.52749646E+00  1.26266184E+01
  27   27   27     Cu   29  --   9.54301518E+01  2.80126507E+01  1.06190937E+00  1.07813025E+01
  28   28   28     Cu   29  --   9.79064334E+01  3.23740136E+01  9.48471548E-01  1.07769689E+01
  29   29   29     Cu   29  --   9.82336349E+01  2.77537953E+01  1.14982475E+00  1.08014451E+01
  30   30   30     Cu   29  --   9.52216220E+01  2.75440656E+01  1.06634271E+00  1.07816924E+01
  31   31   31     Cu   29  --   9.99512488E+01  2.88433620E+01  1.13128862E+00  1.07694693E+01
  32   32   32     Cu   29  --   9.95315306E+01  2.82598628E+01  1.15299974E+00  1.07690404E+01
  33   33   33     Cu   29  --   9.63700218E+01  2.77069170E+01  1.01703598E+00  1.07731535E+01
  34   34   34     Cu   29  --   9.70855942E+01  2.75844395E+01  1.02607959E+00  1.07907294E+01
  35   35   35     Cu   29  --   9.75718778E+01  2.87302790E+01  1.01515160E+00  1.07775478E+01
  36   36   36     Cu   29  --   9.65142578E+01  2.79647158E+01  1.02143540E+00  1.07730763E+01
  37   37   37     Cu   29  --   9.92519447E+01  2.94494482E+01  1.04581167E+00  1.07676004E+01
  38   38   38     Cu   29  --   9.91609826E+01  2.88039072E+01  1.06204810E+00  1.07674780E+01
  39   39   39     Cu   29  --   9.54106994E+01  2.77890462E+01  1.02215604E+00  1.07818254E+01
  40   40   40     Cu   29  --   9.83124581E+01  2.75878946E+01  1.14934342E+00  1.08012795E+01
  41   41   41     Cu   29  --   9.72497163E+01  2.76361854E+01  1.02801324E+00  1.07912658E+01
  42   42   42     Cu   29  --   9.52790200E+01  2.85477504E+01  1.00806943E+00  1.07818277E+01
  43   43   43     Cu   29  --   1.01411641E+02  2.75192366E+01  1.11784607E+00  1.07843776E+01
  44   44   44     Cu   29  --   1.01189533E+02  3.05559895E+01  1.08797761E+00  1.07844010E+01
  45   45   45     As   33  --   1.08148223E+02  3.28144969E+01  4.47786077E+00  1.43481269E+01
  46   46   46     As   33  --   1.10862305E+02  3.14902464E+01  4.50630045E+00  1.43496228E+01
  47   47   47     As   33  --   1.10779287E+02  3.35083330E+01  4.46320703E+00  1.43495491E+01
  48   48   48     Ta   73  --   1.47506592E+02  7.07805711E+01  5.26590594E+00  1.24968694E+01
------------------------------------------------------------------------------------------------
  Sum                            3.69922518E+03  9.18311916E+02  1.02939879E-10  4.18000001E+02
```

critic2 took 11.0 s, reading the grids included, with 16 threads (AMD EPYC).

| Element | Valence | Mean N | Hirshfeld charge (e) | Bader charge (e) |
| --- | --- | --- | --- | --- |
| Ta | 13 | 12.497 | +0.503 | +2.644 |
| V | 13 | 12.627 | +0.373 | +2.088 |
| Cu | 11 | 10.781 | +0.219 | +0.693 |
| As | 15 | 14.349 | +0.651 | +2.712 |
| P | 5 | 4.633 | +0.367 | +3.704 |
| O | 6 | 6.298 | -0.298 | -1.210 |

The nominal charges are oxidation states that were assumed with the composition, and not calculated, so they need not be this structure's. Against them the mean Bader charges are Ta +2.64 for +5 (53%), V +2.09 for +5 (42%), Cu +0.69 for +1 (69%), As +2.71 for +5 (54%), P +3.70 for +5 (74%) and O -1.21 for -2 (61%).

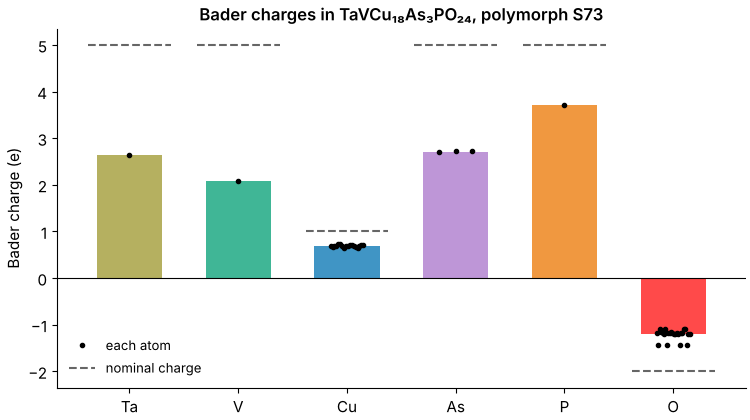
The Bader charge of each atom (dots) and each element's mean (bars), with the assumed nominal charges (dashed).

Neighbours are pairs with no third atom in the sphere that they span, and within 1.2 times either atom's nearest distance, with each distance scaled by the two covalent radii. A contact with under a fifth of the density of the densest one between the same elements is left out, as is one whose line dips twice. Along each pair's straight line the density of all electrons was interpolated, and its least value found. That lies close to the bond critical point of an unbent bond. It is low where closed shells touch, and higher where electrons are shared. Its place divides the distance into two radii.

| Pair | Distance (Å) | In the cell | Least density (e/Å³) | First radius (Å) | Second radius (Å) |
| --- | --- | --- | --- | --- | --- |
| P–O17 | 1.544 | 1 | 1.500 | 0.62 | 0.93 |
| P–O2 | 1.544 | 1 | 1.501 | 0.62 | 0.93 |
| P–O8 | 1.554 | 1 | 1.455 | 0.62 | 0.93 |
| P–O22 | 1.555 | 1 | 1.452 | 0.62 | 0.93 |
| As3–O9 | 1.700 | 1 | 1.353 | 0.82 | 0.88 |
| As3–O18 | 1.700 | 1 | 1.353 | 0.82 | 0.88 |
| As1–O12 | 1.701 | 1 | 1.351 | 0.82 | 0.88 |
| As1–O19 | 1.701 | 1 | 1.351 | 0.82 | 0.88 |
| As2–O1 | 1.701 | 1 | 1.348 | 0.82 | 0.88 |
| As2–O10 | 1.701 | 1 | 1.349 | 0.82 | 0.88 |
| As2–O6 | 1.714 | 1 | 1.306 | 0.82 | 0.89 |
| As3–O24 | 1.714 | 1 | 1.306 | 0.82 | 0.89 |
| As3–O14 | 1.714 | 1 | 1.307 | 0.82 | 0.89 |
| As2–O16 | 1.715 | 1 | 1.303 | 0.82 | 0.89 |
| As1–O23 | 1.722 | 1 | 1.282 | 0.83 | 0.90 |
| As1–O13 | 1.723 | 1 | 1.281 | 0.83 | 0.90 |
| V–O3 | 1.742 | 1 | 1.257 | 0.89 | 0.85 |
| V–O20 | 1.744 | 1 | 1.252 | 0.89 | 0.85 |
| V–O21 | 1.773 | 1 | 1.140 | 0.90 | 0.87 |
| V–O7 | 1.773 | 1 | 1.139 | 0.90 | 0.87 |
| Ta–O4 | 1.863 | 1 | 1.234 | 0.99 | 0.88 |
| Ta–O11 | 1.864 | 1 | 1.231 | 0.99 | 0.88 |
| Ta–O5 | 1.888 | 1 | 1.139 | 1.00 | 0.89 |
| Ta–O15 | 1.888 | 1 | 1.137 | 1.00 | 0.89 |
| Cu16–O11 | 1.885 | 1 | 0.715 | 0.92 | 0.96 |
| Cu13–O4 | 1.887 | 1 | 0.713 | 0.92 | 0.96 |
| Cu2–O7 | 1.898 | 1 | 0.699 | 0.93 | 0.97 |
| Cu9–O21 | 1.899 | 1 | 0.696 | 0.93 | 0.97 |
| Cu10–O3 | 1.901 | 1 | 0.693 | 0.93 | 0.97 |
| Cu2–O1 | 1.903 | 1 | 0.674 | 0.93 | 0.97 |
| Cu7–O20 | 1.904 | 1 | 0.687 | 0.93 | 0.97 |
| Cu17–O5 | 1.904 | 1 | 0.672 | 0.93 | 0.97 |
| Cu9–O10 | 1.906 | 1 | 0.671 | 0.93 | 0.97 |
| Cu18–O15 | 1.906 | 1 | 0.668 | 0.93 | 0.97 |
| Cu3–O2 | 1.914 | 1 | 0.654 | 0.94 | 0.98 |
| Cu8–O9 | 1.914 | 1 | 0.663 | 0.94 | 0.98 |
| Cu14–O17 | 1.915 | 1 | 0.652 | 0.94 | 0.98 |
| Cu15–O18 | 1.919 | 1 | 0.653 | 0.94 | 0.98 |
| Cu8–O15 | 1.921 | 1 | 0.656 | 0.94 | 0.98 |
| Cu4–O19 | 1.922 | 1 | 0.647 | 0.94 | 0.98 |
| Cu11–O21 | 1.922 | 1 | 0.651 | 0.94 | 0.98 |
| Cu1–O12 | 1.923 | 1 | 0.645 | 0.94 | 0.98 |
| Cu12–O7 | 1.923 | 1 | 0.647 | 0.94 | 0.98 |
| Cu15–O5 | 1.926 | 1 | 0.647 | 0.94 | 0.98 |
| Cu17–O14 | 1.934 | 1 | 0.615 | 0.95 | 0.99 |
| Cu18–O24 | 1.935 | 1 | 0.615 | 0.95 | 0.99 |
| Cu14–O23 | 1.960 | 1 | 0.590 | 0.96 | 1.00 |
| Cu3–O13 | 1.961 | 1 | 0.588 | 0.96 | 1.00 |
| Cu16–O24 | 1.970 | 1 | 0.576 | 0.97 | 1.00 |
| Cu13–O14 | 1.974 | 1 | 0.570 | 0.97 | 1.01 |
| Cu1–O22 | 1.988 | 1 | 0.548 | 0.97 | 1.01 |
| Cu4–O8 | 1.988 | 1 | 0.547 | 0.97 | 1.01 |
| Cu11–O6 | 1.988 | 1 | 0.539 | 0.97 | 1.01 |
| Cu12–O16 | 1.991 | 1 | 0.536 | 0.98 | 1.02 |
| Cu5–O13 | 2.009 | 1 | 0.515 | 0.98 | 1.02 |
| Cu10–O16 | 2.011 | 1 | 0.520 | 0.99 | 1.03 |
| Cu6–O23 | 2.015 | 1 | 0.509 | 0.99 | 1.03 |
| Cu7–O6 | 2.016 | 1 | 0.515 | 0.99 | 1.03 |
| Cu5–O22 | 2.028 | 1 | 0.484 | 0.99 | 1.03 |
| Cu6–O8 | 2.040 | 1 | 0.469 | 1.00 | 1.04 |
| Cu6–O20 | 2.137 | 1 | 0.403 | 1.05 | 1.09 |
| Cu5–O3 | 2.155 | 1 | 0.387 | 1.06 | 1.10 |
| Cu7–O11 | 2.187 | 1 | 0.350 | 1.07 | 1.12 |
| Cu10–O4 | 2.194 | 1 | 0.344 | 1.08 | 1.12 |
| Cu1–O3 | 2.258 | 1 | 0.302 | 1.11 | 1.15 |
| Cu4–O20 | 2.265 | 1 | 0.298 | 1.11 | 1.16 |
| Cu11–O11 | 2.272 | 1 | 0.300 | 1.11 | 1.16 |
| Cu12–O4 | 2.275 | 1 | 0.298 | 1.11 | 1.16 |
| Cu6–O18 | 2.391 | 1 | 0.232 | 1.17 | 1.22 |
| Cu1–Cu3 | 2.541 | 1 | 0.280 | 1.27 | 1.27 |
| Cu14–Cu4 | 2.541 | 1 | 0.280 | 1.27 | 1.27 |
| Cu10–Cu2 | 2.568 | 1 | 0.268 | 1.28 | 1.28 |
| Cu7–Cu9 | 2.570 | 1 | 0.268 | 1.28 | 1.28 |
| Cu13–Cu15 | 2.608 | 1 | 0.255 | 1.30 | 1.30 |
| Cu16–Cu8 | 2.615 | 1 | 0.252 | 1.31 | 1.31 |
| Cu17–Cu3 | 2.707 | 1 | 0.198 | 1.33 | 1.38 |
| Cu14–Cu18 | 2.708 | 1 | 0.198 | 1.38 | 1.33 |
| Cu5–Cu9 | 2.717 | 1 | 0.192 | 1.33 | 1.39 |
| Cu2–Cu6 | 2.732 | 1 | 0.186 | 1.39 | 1.34 |
| Cu12–Cu8 | 2.771 | 1 | 0.179 | 1.36 | 1.41 |
| Cu11–Cu15 | 2.773 | 1 | 0.179 | 1.36 | 1.41 |
| Cu12–Cu4 | 2.784 | 1 | 0.170 | 1.36 | 1.42 |
| Cu1–Cu11 | 2.794 | 1 | 0.167 | 1.42 | 1.37 |
| Cu16–Cu6 | 2.841 | 1 | 0.156 | 1.45 | 1.39 |
| Cu13–Cu5 | 2.862 | 1 | 0.150 | 1.46 | 1.40 |
| Cu11–Cu13 | 2.904 | 1 | 0.144 | 1.45 | 1.45 |
| Cu12–Cu16 | 2.911 | 1 | 0.142 | 1.46 | 1.46 |
| Cu5–Cu7 | 2.989 | 1 | 0.122 | 1.49 | 1.49 |
| Cu10–Cu18 | 2.997 | 1 | 0.120 | 1.53 | 1.47 |
| Cu6–Cu8 | 3.002 | 1 | 0.113 | 1.50 | 1.50 |
| Cu17–Cu7 | 3.002 | 1 | 0.120 | 1.50 | 1.50 |
| Cu10–Cu6 | 3.014 | 1 | 0.118 | 1.51 | 1.51 |
| Cu15–Cu5 | 3.023 | 1 | 0.110 | 1.51 | 1.51 |
| Cu12–Cu14 | 3.074 | 1 | 0.108 | 1.54 | 1.54 |

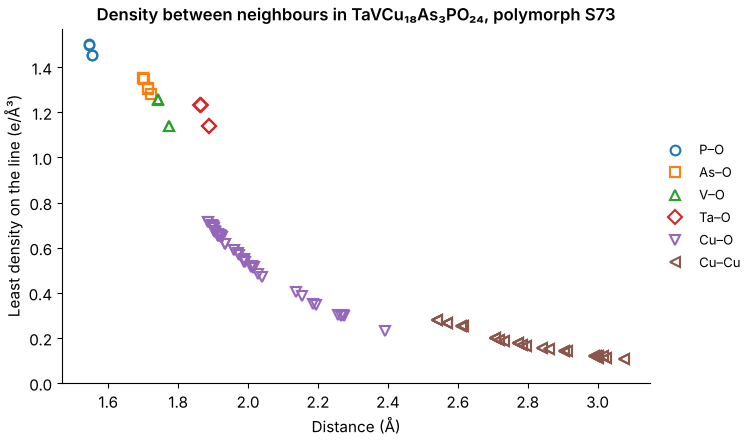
The least electron density on the straight line between each pair of neighbours, against their distance.

This is the density in e/Å³ along the densest contact of each pair of elements, against the share of the way from the first atom to the second.

| Share | P–O, 1.54 Å | As–O, 1.70 Å | V–O, 1.74 Å | Ta–O, 1.86 Å | Cu–O, 1.88 Å | Cu–Cu, 2.54 Å |
| --- | --- | --- | --- | --- | --- | --- |
| 0.15 | 42.8 | 71.9 | 19.8 | 121 | 40.6 | 21 |
| 0.20 | 16.5 | 33.5 | 12.1 | 36.4 | 21.7 | 7.47 |
| 0.25 | 6.25 | 13.5 | 8.77 | 14.3 | 9.85 | 2.75 |
| 0.30 | 2.74 | 5.57 | 5.54 | 7.42 | 4.36 | 1.19 |
| 0.35 | 1.7 | 2.68 | 3.32 | 4.2 | 2.06 | 0.623 |
| 0.40 | 1.5 | 1.68 | 2.06 | 2.49 | 1.13 | 0.394 |
| 0.45 | 1.58 | 1.38 | 1.46 | 1.63 | 0.785 | 0.303 |
| 0.50 | 1.78 | 1.37 | 1.26 | 1.28 | 0.717 | 0.28 |
| 0.55 | 2.1 | 1.53 | 1.34 | 1.26 | 0.821 | 0.304 |
| 0.60 | 2.53 | 1.85 | 1.66 | 1.48 | 1.09 | 0.397 |
| 0.65 | 3.12 | 2.32 | 2.2 | 1.94 | 1.56 | 0.626 |
| 0.70 | 3.91 | 3.02 | 3.04 | 2.69 | 2.29 | 1.19 |
| 0.75 | 4.89 | 3.98 | 4.21 | 3.8 | 3.38 | 2.76 |
| 0.80 | 6.06 | 5.16 | 5.68 | 5.28 | 4.86 | 7.49 |
| 0.85 | 8.58 | 7 | 7.68 | 7.15 | 6.73 | 21 |

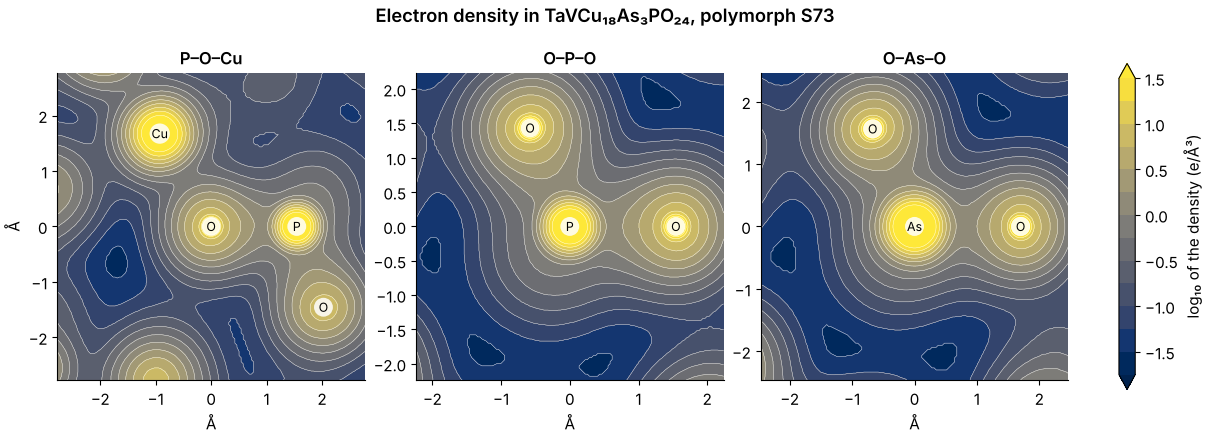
The density of all electrons in planes through P–O–Cu, O–P–O and O–As–O, with contours a quarter of a decade apart. Atoms within 0.35 Å of a plane are labelled.

The electron localisation function, ELF, is near 1 where electrons pair, 0.5 in a uniform gas, and near 0 between closed shells. It was found from the smooth valence orbitals on a grid of 50×50×60 points, so it is only qualitative near a nucleus, and means nothing inside the cores. These are its values along the same lines.

| Share | P–O | As–O | V–O | Ta–O | Cu–O | Cu–Cu |
| --- | --- | --- | --- | --- | --- | --- |
| 0.25 | 0.33 | 0.46 | 0.73 | 0.83 | 0.03 | 0.21 |
| 0.30 | 0.55 | 0.55 | 0.69 | 0.79 | 0.07 | 0.26 |
| 0.35 | 0.72 | 0.65 | 0.57 | 0.69 | 0.11 | 0.25 |
| 0.40 | 0.80 | 0.71 | 0.40 | 0.50 | 0.13 | 0.23 |
| 0.45 | 0.84 | 0.74 | 0.27 | 0.34 | 0.14 | 0.24 |
| 0.50 | 0.85 | 0.75 | 0.30 | 0.29 | 0.22 | 0.25 |
| 0.55 | 0.86 | 0.77 | 0.46 | 0.42 | 0.45 | 0.25 |
| 0.60 | 0.85 | 0.79 | 0.67 | 0.62 | 0.70 | 0.24 |
| 0.65 | 0.83 | 0.79 | 0.80 | 0.77 | 0.81 | 0.25 |
| 0.70 | 0.78 | 0.77 | 0.83 | 0.82 | 0.83 | 0.26 |
| 0.75 | 0.69 | 0.70 | 0.79 | 0.81 | 0.81 | 0.21 |

| Pair | Mean ELF where the density is least |
| --- | --- |
| P–O | 0.80 |
| As–O | 0.74 |
| V–O | 0.31 |
| Ta–O | 0.34 |
| Cu–O | 0.15 |
| Cu–Cu | 0.17 |

Its maxima above 0.6 that lie over 0.45 Å from every nucleus mark bonding pairs, lone pairs, or the closed outer shell of an anion or a cation. One this close to a heavy atom can lie inside its core. In a void with almost no density the function is unreliable. Those over 0.5 Å beyond the nearest atom's covalent radius aren't listed. This is the highest beside each site.

| Nearest site | ELF | Fractional position | Distance (Å) | Next nearest | Its distance (Å) |
| --- | --- | --- | --- | --- | --- |
| O6 | 0.88 | 0.540 0.720 0.150 | 0.59 | Cu3 | 1.80 |
| O19 | 0.88 | 0.960 0.400 0.467 | 0.57 | Cu13 | 1.78 |
| O24 | 0.88 | 0.620 0.120 0.850 | 0.53 | As3 | 1.90 |
| O14 | 0.88 | 0.900 0.400 0.167 | 0.59 | Cu9 | 1.84 |
| O18 | 0.88 | 0.060 0.280 0.950 | 0.57 | Cu14 | 1.77 |
| O9 | 0.88 | 0.720 0.940 0.050 | 0.57 | Cu3 | 1.76 |
| O1 | 0.88 | 0.500 0.280 0.050 | 0.59 | Cu17 | 1.83 |
| O10 | 0.88 | 0.740 0.640 0.983 | 0.58 | Cu8 | 1.84 |
| O12 | 0.88 | 0.600 0.060 0.550 | 0.56 | Cu16 | 1.77 |
| Ta | 0.88 | 0.500 0.560 0.550 | 0.53 | O4 | 1.75 |
| O16 | 0.88 | 0.280 0.440 0.833 | 0.58 | Cu14 | 1.85 |
| O17 | 0.88 | 0.060 0.620 0.050 | 0.61 | Cu9 | 1.81 |
| O2 | 0.88 | 0.380 0.940 0.950 | 0.60 | Cu2 | 1.83 |
| O23 | 0.88 | 0.060 0.240 0.667 | 0.60 | Cu10 | 1.80 |
| O8 | 0.87 | 0.960 0.780 0.850 | 0.58 | P | 1.84 |
| O22 | 0.87 | 0.220 0.040 0.150 | 0.56 | P | 1.82 |
| O13 | 0.87 | 0.780 0.960 0.350 | 0.53 | Cu7 | 1.84 |
| O11 | 0.86 | 0.560 0.780 0.433 | 0.59 | Cu11 | 1.96 |
| O4 | 0.86 | 0.220 0.440 0.567 | 0.61 | Cu12 | 1.99 |
| O20 | 0.86 | 0.920 0.720 0.550 | 0.57 | Cu4 | 1.77 |
| O3 | 0.86 | 0.280 0.100 0.450 | 0.60 | Cu1 | 1.81 |
| O21 | 0.85 | 0.120 0.620 0.367 | 0.60 | Cu13 | 1.78 |
| O7 | 0.85 | 0.400 0.900 0.667 | 0.57 | Cu16 | 1.75 |
| O5 | 0.85 | 0.460 0.260 0.333 | 0.58 | Cu1 | 1.74 |
| O15 | 0.85 | 0.740 0.560 0.667 | 0.56 | Cu4 | 1.79 |
| V | 0.82 | 0.220 0.860 0.500 | 0.50 | O7 | 1.60 |

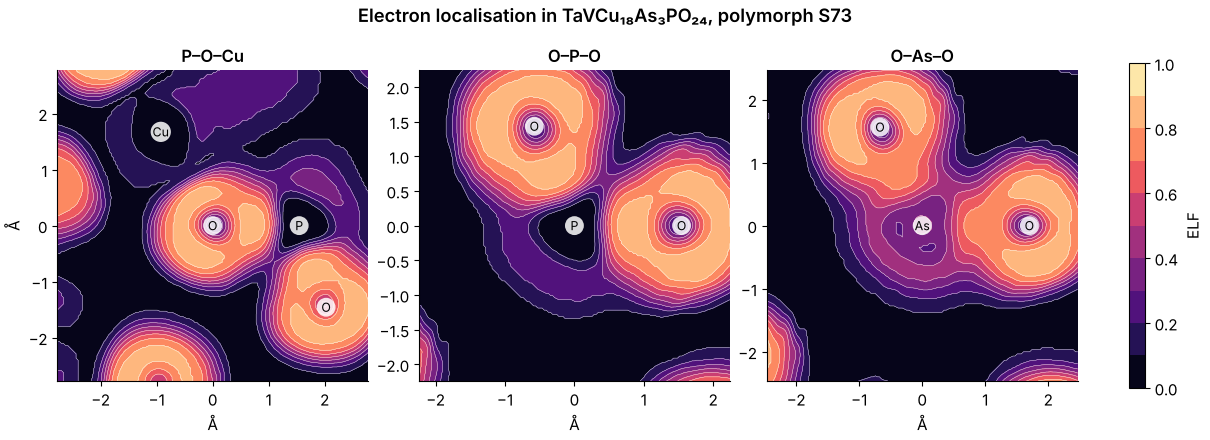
The electron localisation function of the valence electrons in planes through P–O–Cu, O–P–O and O–As–O. Atoms within 0.35 Å of a plane are labelled, and values inside their cores mean nothing. Any specks or ragged edges where the density is low are numerical noise.

VASP averages an electron's electrostatic energy in the smooth density over a small sphere round each nucleus. Between atoms of one element, a lower energy tends to bind the core electrons more tightly. It isn't a core level, which also feels exchange and correlation, and the true shape of the atom's own shells inside its sphere. So calculated core levels can split by more or less. These are VASP's values in eV, with the atoms in order of atomic number.

```
 average (electrostatic) potential at core
       1-120.6481       2-120.4102       3-120.4721       4-120.3511       5-120.6667
       6-120.9384       7-120.6164       8-120.7389       9-120.7124      10-120.6384
      11-120.3597      12-120.5040      13-120.9380      14-121.0667      15-120.6665
      16-120.9402      17-120.4141      18-120.7152      19-120.5067      20-120.4807
      21-120.6173      22-120.7602      23-120.9317      24-121.0623      25-135.7681
      26-103.3671      27 -58.9753      28 -59.3344      29 -59.0440      30 -58.9859
      31 -58.8943      32 -58.8839      33 -59.2335      34 -59.3366      35 -59.3372
      36 -59.2305      37 -59.0265      38 -59.0151      39 -59.2803      40 -59.0534
      41 -59.3193      42 -59.2876      43 -59.0021      44 -58.9895      45 -39.4975
      46 -39.5603      47 -39.6266      48 -96.6431
```

| Site | Energy at the core (eV) | Below the element's mean (eV) | Madelung potential of the Bader charges (V) | Of the nominal charges (V) |
| --- | --- | --- | --- | --- |
| Ta | -96.643 | 0.00 | -25.33 | -46.91 |
| V | -103.367 | 0.00 | -23.53 | -50.16 |
| Cu1 | -58.975 | -0.15 | -9.08 | -13.95 |
| Cu2 | -59.334 | +0.21 | -8.99 | -13.86 |
| Cu3 | -59.044 | -0.08 | -9.00 | -14.24 |
| Cu4 | -58.986 | -0.14 | -9.02 | -13.88 |
| Cu5 | -58.894 | -0.23 | -9.39 | -13.79 |
| Cu6 | -58.884 | -0.24 | -9.41 | -13.79 |
| Cu7 | -59.233 | +0.11 | -8.87 | -13.42 |
| Cu8 | -59.337 | +0.21 | -8.34 | -13.46 |
| Cu9 | -59.337 | +0.21 | -8.98 | -13.81 |
| Cu10 | -59.230 | +0.11 | -8.92 | -13.51 |
| Cu11 | -59.026 | -0.10 | -9.08 | -13.98 |
| Cu12 | -59.015 | -0.11 | -9.09 | -14.01 |
| Cu13 | -59.280 | +0.16 | -8.70 | -13.52 |
| Cu14 | -59.053 | -0.07 | -8.91 | -14.11 |
| Cu15 | -59.319 | +0.20 | -8.36 | -13.48 |
| Cu16 | -59.288 | +0.16 | -8.67 | -13.47 |
| Cu17 | -59.002 | -0.12 | -9.36 | -14.41 |
| Cu18 | -58.989 | -0.13 | -9.37 | -14.43 |
| As1 | -39.498 | -0.06 | -29.44 | -52.95 |
| As2 | -39.560 | 0.00 | -29.70 | -53.26 |
| As3 | -39.627 | +0.07 | -29.52 | -52.87 |
| P | -135.768 | 0.00 | -42.78 | -59.62 |
| O1 | -120.648 | -0.03 | +14.89 | +25.45 |
| O2 | -120.410 | -0.26 | +20.77 | +27.28 |
| O3 | -120.472 | -0.20 | +13.00 | +26.77 |
| O4 | -120.351 | -0.32 | +14.30 | +24.97 |
| O5 | -120.667 | -0.01 | +14.68 | +25.14 |
| O6 | -120.938 | +0.27 | +15.38 | +25.92 |
| O7 | -120.616 | -0.06 | +13.19 | +26.46 |
| O8 | -120.739 | +0.07 | +20.86 | +27.51 |
| O9 | -120.712 | +0.04 | +14.99 | +25.83 |
| O10 | -120.638 | -0.03 | +14.90 | +25.46 |
| O11 | -120.360 | -0.31 | +14.35 | +25.04 |
| O12 | -120.504 | -0.17 | +14.90 | +25.84 |
| O13 | -120.938 | +0.26 | +15.29 | +26.08 |
| O14 | -121.067 | +0.39 | +15.45 | +26.29 |
| O15 | -120.666 | -0.01 | +14.69 | +25.13 |
| O16 | -120.940 | +0.27 | +15.38 | +25.90 |
| O17 | -120.414 | -0.26 | +20.79 | +27.32 |
| O18 | -120.715 | +0.04 | +15.00 | +25.83 |
| O19 | -120.507 | -0.17 | +14.88 | +25.83 |
| O20 | -120.481 | -0.19 | +13.03 | +26.79 |
| O21 | -120.617 | -0.06 | +13.19 | +26.47 |
| O22 | -120.760 | +0.09 | +20.85 | +27.52 |
| O23 | -120.932 | +0.26 | +15.31 | +26.12 |
| O24 | -121.062 | +0.39 | +15.47 | +26.31 |

The Madelung potentials are Ewald sums over point charges at the other nuclei. A higher one binds electrons more tightly, but it leaves out the atom's own charge and the shapes of its neighbours, so it need not follow small shifts. Their energy, E = ½ Σ qV, is -11.33 eV per atom with the Bader charges and -32.11 with the nominal ones.

## Thermal expansion and heat capacity of polymorph S73

The phonons here are calculated in the learned interatomic potential that was used for the structure search.

A harmonic crystal doesn't expand. A real one does because its frequencies change with strain, so that straining it can lower the phonons' free energy at the cost of some elastic energy. Two routes are taken. The first expands to first order about the static structure, which gives every direction. The second finds the least of the free energy over several volumes, which also gives the bulk modulus against temperature, but it keeps the static shape of the cell at each volume. Neither includes the change of frequency that the phonons' own amplitudes bring.

### Polymorph S73

The structure (P1, 48 atoms) was taken from DFT and relaxed again in the learned potential, since phonons need a structure at rest in the forces that are used. Its volume went from 11.420 to 11.856 Å³ per atom, a change of 3.8%, and the furthest that an atom moved within the cell was 0.130 Å. The conventional cell is then a = 8.344, b = 8.344 and c = 9.712 Å, with α = 106.0°, β = 106.0° and γ = 107.9°.

The force constants come from moving each of the 48 atoms of the primitive cell by ±0.02 Å along three axes, in a supercell of 3408 atoms whose shortest repeat is 35.7 Å. On a mesh of 8×8×6 wave vectors, which avoids Γ, the frequencies reach 31.45 THz and average 9.85 THz. The lowest is 0.23 THz, so none is imaginary.

The mesh's modes are spread as follows, per atom of the crystal. Each mode is divided among the elements by their shares of its kinetic energy.

| Frequency (THz) | All | O | P | V | Cu | As | Ta |
| --- | --- | --- | --- | --- | --- | --- | --- |
| 0.00 to 1.05 | 0.0189 | 0.0036 | 0.0003 | 0.0004 | 0.0107 | 0.0020 | 0.0019 |
| 1.05 to 2.10 | 0.2161 | 0.0277 | 0.0018 | 0.0027 | 0.1529 | 0.0131 | 0.0179 |
| 2.10 to 3.15 | 0.4583 | 0.0398 | 0.0021 | 0.0039 | 0.3809 | 0.0176 | 0.0140 |
| 3.15 to 4.19 | 0.3793 | 0.0591 | 0.0030 | 0.0058 | 0.2815 | 0.0190 | 0.0108 |
| 4.19 to 5.24 | 0.2275 | 0.0889 | 0.0029 | 0.0058 | 0.1065 | 0.0173 | 0.0062 |
| 5.24 to 6.29 | 0.1057 | 0.0565 | 0.0011 | 0.0056 | 0.0288 | 0.0119 | 0.0018 |
| 6.29 to 7.34 | 0.1549 | 0.0822 | 0.0037 | 0.0067 | 0.0419 | 0.0198 | 0.0007 |
| 7.34 to 8.39 | 0.1576 | 0.1138 | 0.0013 | 0.0034 | 0.0243 | 0.0141 | 0.0007 |
| 8.39 to 9.44 | 0.0941 | 0.0656 | 0.0012 | 0.0011 | 0.0180 | 0.0070 | 0.0012 |
| 9.44 to 10.48 | 0.1149 | 0.0815 | 0.0007 | 0.0054 | 0.0165 | 0.0106 | 0.0002 |
| 10.48 to 11.53 | 0.0518 | 0.0344 | 0.0034 | 0.0004 | 0.0086 | 0.0049 | 0.0001 |
| 11.53 to 12.58 | 0.0208 | 0.0189 | 0.0003 | 0.0004 | 0.0007 | 0.0005 | 0.0000 |
| 12.58 to 13.63 | 0.1226 | 0.1057 | 0.0014 | 0.0007 | 0.0089 | 0.0055 | 0.0003 |
| 13.63 to 14.68 | 0.1298 | 0.1087 | 0.0005 | 0.0013 | 0.0141 | 0.0047 | 0.0005 |
| 14.68 to 15.73 | 0.1394 | 0.1148 | 0.0009 | 0.0004 | 0.0193 | 0.0039 | 0.0002 |
| 15.73 to 16.77 | 0.0457 | 0.0368 | 0.0002 | 0.0000 | 0.0073 | 0.0012 | 0.0001 |
| 16.77 to 17.82 | 0.0417 | 0.0327 | 0.0076 | 0.0000 | 0.0013 | 0.0001 | 0.0000 |
| 17.82 to 18.87 | 0.0208 | 0.0155 | 0.0043 | 0.0001 | 0.0009 | 0.0000 | 0.0000 |
| 20.97 to 22.02 | 0.0697 | 0.0632 | 0.0000 | 0.0019 | 0.0005 | 0.0001 | 0.0040 |
| 22.02 to 23.07 | 0.0345 | 0.0277 | 0.0000 | 0.0050 | 0.0002 | 0.0003 | 0.0013 |
| 23.07 to 24.11 | 0.0829 | 0.0659 | 0.0001 | 0.0107 | 0.0002 | 0.0057 | 0.0002 |
| 24.11 to 25.16 | 0.1837 | 0.1625 | 0.0000 | 0.0006 | 0.0008 | 0.0196 | 0.0001 |
| 25.16 to 26.21 | 0.0459 | 0.0369 | 0.0000 | 0.0001 | 0.0001 | 0.0086 | 0.0000 |
| 27.26 to 28.31 | 0.0208 | 0.0201 | 0.0007 | 0.0000 | 0.0001 | 0.0000 | 0.0000 |
| 29.36 to 30.40 | 0.0417 | 0.0252 | 0.0164 | 0.0000 | 0.0000 | 0.0000 | 0.0000 |
| 30.40 to 31.45 | 0.0208 | 0.0122 | 0.0086 | 0.0000 | 0.0000 | 0.0000 | 0.0000 |

#### Heat capacity and entropy

With x = hν/kT, a mode adds k·x²eˣ/(eˣ − 1)² to the heat capacity, k[x/(eˣ − 1) − ln(1 − e⁻ˣ)] to the entropy, and hν/2 + kT ln(1 − e⁻ˣ) to the free energy. These are averaged over the mesh, and given per atom. The mean square frequency is 161.70 THz², which corresponds to a Debye temperature of (h/k)·√(5⟨ν²⟩/3) = 788 K.

| T (K) | Free energy (meV) | Energy (meV) | Entropy (k) | Cv (k) | Cv (J/(g K)) |
| --- | --- | --- | --- | --- | --- |
| 0 | 61.12 | 61.12 | 0.0000 | 0.0000 | 0.0000 |
| 30 | 61.04 | 61.36 | 0.1222 | 0.3120 | 0.0618 |
| 40 | 60.89 | 61.71 | 0.2403 | 0.5166 | 0.1023 |
| 50 | 60.62 | 62.24 | 0.3759 | 0.7019 | 0.1390 |
| 75 | 59.43 | 64.17 | 0.7337 | 1.0666 | 0.2112 |
| 100 | 57.47 | 66.77 | 1.0789 | 1.3337 | 0.2641 |
| 125 | 54.79 | 69.87 | 1.3999 | 1.5438 | 0.3057 |
| 150 | 51.45 | 73.39 | 1.6971 | 1.7172 | 0.3400 |
| 200 | 42.97 | 81.41 | 2.2306 | 1.9909 | 0.3942 |
| 250 | 32.33 | 90.45 | 2.6980 | 2.1968 | 0.4350 |
| 300 | 19.79 | 100.27 | 3.1131 | 2.3538 | 0.4661 |
| 350 | 5.56 | 110.68 | 3.4853 | 2.4738 | 0.4899 |
| 400 | −10.19 | 121.55 | 3.8220 | 2.5663 | 0.5082 |
| 450 | −27.33 | 132.77 | 4.1286 | 2.6382 | 0.5224 |
| 500 | −45.73 | 144.26 | 4.4096 | 2.6947 | 0.5336 |
| 600 | −85.94 | 167.86 | 4.9086 | 2.7757 | 0.5496 |
| 700 | −130.14 | 192.02 | 5.3407 | 2.8292 | 0.5602 |
| 800 | −177.83 | 216.57 | 5.7211 | 2.8661 | 0.5675 |
| 900 | −228.62 | 241.39 | 6.0603 | 2.8924 | 0.5728 |
| 1000 | −282.18 | 266.40 | 6.3661 | 2.9118 | 0.5766 |

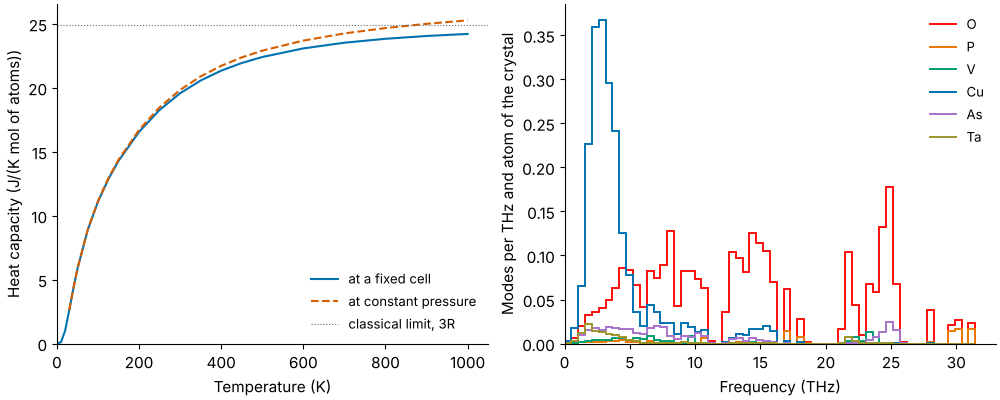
The lattice's heat capacity in S73 (left), and the density of the phonons from which it comes, divided among the elements by their shares of each mode's kinetic energy (right).

#### Stiffness

The cell was strained by ±0.6% in each of the six Voigt directions, with shears as engineering strains, and its atoms were relaxed each time. x, y and z are the Cartesian axes in which the conventional cell's unit vectors are a = (1.000, 0.017, −0.011), b = (−0.323, 0.946, −0.004), c = (−0.259, −0.375, 0.890). Stresses are in GPa, and positive in tension.

| Strain | xx | yy | zz | yz | xz | xy | Energy (meV/atom) | Largest shift (Å) |
| --- | --- | --- | --- | --- | --- | --- | --- | --- |
| +xx | 0.689 | 0.312 | 0.508 | −0.003 | 0.088 | −0.043 | 0.155 | 0.020 |
| −xx | −0.725 | −0.325 | −0.530 | 0.000 | −0.082 | 0.038 | 0.160 | 0.019 |
| +yy | 0.313 | 0.585 | 0.460 | 0.083 | −0.032 | −0.098 | 0.131 | 0.020 |
| −yy | −0.323 | −0.622 | −0.480 | −0.080 | 0.026 | 0.104 | 0.138 | 0.020 |
| +zz | 0.507 | 0.458 | 1.084 | 0.058 | 0.043 | −0.069 | 0.243 | 0.011 |
| −zz | −0.530 | −0.482 | −1.122 | −0.052 | −0.038 | 0.068 | 0.249 | 0.010 |
| +yz | −0.003 | 0.079 | 0.054 | 0.144 | 0.022 | −0.013 | 0.033 | 0.014 |
| −yz | −0.001 | −0.083 | −0.057 | −0.144 | −0.020 | 0.013 | 0.033 | 0.014 |
| +xz | 0.082 | −0.031 | 0.039 | 0.021 | 0.128 | 0.022 | 0.030 | 0.018 |
| −xz | −0.089 | 0.025 | −0.042 | −0.021 | −0.129 | −0.021 | 0.030 | 0.016 |
| +xy | −0.041 | −0.102 | −0.069 | −0.012 | 0.022 | 0.094 | 0.022 | 0.007 |
| −xy | 0.039 | 0.100 | 0.068 | 0.014 | −0.022 | −0.095 | 0.022 | 0.007 |

Each column of the stiffness is the difference between two such stresses over 0.012. So C₁₁ = (0.689 − (−0.725))/0.012 = 117.9 GPa. Making the matrix symmetric and giving it the relaxed structure's symmetry changes no entry by more than 0.1 GPa.

| C (GPa) | xx | yy | zz | yz | xz | xy |
| --- | --- | --- | --- | --- | --- | --- |
| xx | 117.9 | 53.0 | 86.5 | −0.2 | 14.2 | −6.7 |
| yy | 53.0 | 100.6 | 78.3 | 13.5 | −4.8 | −16.8 |
| zz | 86.5 | 78.3 | 183.9 | 9.2 | 6.7 | −11.5 |
| yz | −0.2 | 13.5 | 9.2 | 24.0 | 3.5 | −2.1 |
| xz | 14.2 | −4.8 | 6.7 | 3.5 | 21.4 | 3.6 |
| xy | −6.7 | −16.8 | −11.5 | −2.1 | 3.6 | 15.8 |

Its least eigenvalue is 11.3 GPa, so it resists every strain. Its inverse is the compliance S, and one over the sum of S's upper left nine entries is the static bulk modulus under even pressure, 67.1 GPa.

#### Grüneisen parameters

The force constants were calculated again in each of the twelve strained cells. A mode with eigenvector e and angular frequency ω then has γᵢ = −⟨e|∂D/∂εᵢ|e⟩/(2ω²) = −∂ln ω/∂εᵢ, where D is the dynamical matrix, and its volume parameter is the mean of γ along x, y and z. The optical modes at Γ are these. Each tensor is given the relaxed structure's symmetry, since a supercell can have less. Modes within 0.005 THz share their mean. No separate long-range electric term is added to the phonons, so the splitting of longitudinal from transverse optical modes is missing at Γ and rough near it.

| Mode | THz | Mostly | γ xx | γ yy | γ zz | γ volume |
| --- | --- | --- | --- | --- | --- | --- |
| 4 | 1.38 | Cu 44% | 4.97 | 5.04 | −1.77 | 2.75 |
| 5 | 1.58 | Cu 65% | 0.99 | 1.46 | 0.39 | 0.95 |
| 6 | 1.71 | Cu 78% | 2.83 | 3.15 | 2.26 | 2.75 |
| 7 | 1.77 | Cu 69% | 2.12 | 2.23 | 1.90 | 2.08 |
| 8 | 1.85 | Cu 91% | 1.62 | 1.38 | 2.53 | 1.84 |
| 9 | 1.87 | Cu 85% | 0.71 | 0.92 | 0.97 | 0.87 |
| 10 | 1.90 | Cu 60% | 1.93 | 1.77 | 1.48 | 1.72 |
| 11 | 2.00 | Cu 69% | 2.07 | 2.03 | 1.42 | 1.84 |
| 12 | 2.11 | Cu 85% | 0.64 | 0.76 | −0.60 | 0.27 |
| 13 | 2.15 | Cu 80% | 1.51 | 1.83 | 1.41 | 1.58 |
| 14 | 2.22 | Cu 85% | 1.90 | 1.70 | 0.44 | 1.35 |
| 15 | 2.23 | Cu 85% | 3.46 | 3.05 | 4.97 | 3.83 |
| 16 | 2.30 | Cu 75% | 1.64 | 1.34 | 0.35 | 1.11 |
| 17 | 2.34 | Cu 88% | 2.16 | 1.87 | 2.48 | 2.17 |
| 18 | 2.36 | Cu 85% | 2.27 | 1.79 | 0.91 | 1.65 |
| 19 | 2.44 | Cu 82% | 1.30 | 1.18 | 0.38 | 0.95 |
| 20 | 2.45 | Cu 93% | 1.30 | 1.18 | 0.38 | 0.95 |
| 21 | 2.47 | Cu 91% | 2.17 | 1.60 | 1.25 | 1.67 |
| 22 | 2.50 | Cu 60% | 2.01 | 1.66 | 0.89 | 1.52 |
| 23 | 2.64 | Cu 82% | 1.82 | 1.50 | 1.03 | 1.45 |
| 24 | 2.64 | Cu 86% | 1.82 | 1.50 | 1.03 | 1.45 |
| 25 | 2.70 | Cu 72% | 1.43 | 1.12 | 0.46 | 1.00 |
| 26 | 2.80 | Cu 87% | 1.89 | 1.54 | 0.63 | 1.36 |
| 27 | 2.85 | Cu 78% | 2.05 | 1.82 | 1.04 | 1.63 |
| 28 | 2.87 | Cu 92% | 0.98 | 0.96 | 0.40 | 0.78 |
| 29 | 2.90 | Cu 85% | 1.06 | 1.08 | 0.55 | 0.90 |
| 30 | 2.96 | Cu 84% | 1.71 | 1.21 | 1.17 | 1.37 |
| 31 | 3.05 | Cu 80% | 1.61 | 1.51 | 1.10 | 1.41 |
| 32 | 3.12 | Cu 81% | 1.26 | 1.14 | 0.92 | 1.10 |
| 33 | 3.18 | Cu 85% | 1.43 | 1.32 | 0.88 | 1.21 |
| 34 | 3.23 | Cu 80% | 1.23 | 1.19 | 0.49 | 0.97 |
| 35 | 3.23 | Cu 77% | 1.23 | 1.19 | 0.49 | 0.97 |
| 36 | 3.25 | Cu 59% | 1.75 | 1.78 | 0.91 | 1.48 |
| 37 | 3.31 | Cu 96% | 2.33 | 2.11 | 1.12 | 1.85 |
| 38 | 3.33 | Cu 74% | 1.07 | 0.92 | 0.86 | 0.95 |
| 39 | 3.33 | Cu 84% | 1.07 | 0.92 | 0.86 | 0.95 |
| 40 | 3.46 | Cu 59% | 1.94 | 2.02 | 1.01 | 1.66 |
| 41 | 3.56 | Cu 82% | 1.40 | 1.31 | 0.93 | 1.22 |
| 42 | 3.61 | Cu 88% | 1.70 | 1.70 | 1.91 | 1.77 |
| 43 | 3.73 | Cu 89% | 1.79 | 1.87 | 1.86 | 1.84 |
| 44 | 3.76 | Cu 74% | 1.12 | 1.14 | 1.16 | 1.14 |
| 45 | 3.77 | Cu 73% | 1.12 | 1.16 | 0.98 | 1.08 |
| 46 | 3.79 | Cu 69% | 1.60 | 1.63 | 1.86 | 1.70 |
| 47 | 3.87 | Cu 84% | 1.83 | 1.87 | 1.85 | 1.85 |
| 48 | 3.89 | Cu 64% | 0.46 | 0.59 | 0.80 | 0.62 |
| 49 | 3.96 | Cu 74% | 0.80 | 0.81 | 0.24 | 0.62 |
| 50 | 4.05 | Cu 93% | 1.26 | 1.36 | 0.74 | 1.12 |
| 51 | 4.13 | Cu 71% | 1.14 | 1.09 | 1.55 | 1.26 |
| 52 | 4.22 | O 49% | 2.17 | 2.15 | 1.54 | 1.95 |
| 53 | 4.23 | Cu 58% | 1.34 | 1.49 | 2.06 | 1.63 |
| 54 | 4.38 | Cu 50% | 1.73 | 1.92 | 1.83 | 1.83 |
| 55 | 4.41 | O 49% | 1.17 | 1.26 | 0.45 | 0.96 |
| 56 | 4.46 | Cu 65% | 0.95 | 1.06 | 1.83 | 1.28 |
| 57 | 4.57 | Cu 43% | 1.14 | 1.28 | 1.08 | 1.17 |
| 58 | 4.74 | O 55% | 1.40 | 1.28 | 1.28 | 1.32 |
| 59 | 4.78 | Cu 61% | 0.85 | 0.70 | 1.54 | 1.03 |
| 60 | 4.85 | O 36% | 1.21 | 1.12 | 1.16 | 1.16 |
| 61 | 4.98 | Cu 62% | 0.69 | 0.60 | 0.98 | 0.76 |
| 62 | 5.01 | O 63% | 1.66 | 1.70 | 1.35 | 1.57 |
| 63 | 5.22 | Cu 59% | 1.05 | 0.83 | 1.59 | 1.16 |
| 64 | 5.35 | O 69% | 1.37 | 1.33 | 1.29 | 1.33 |
| 65 | 5.45 | Cu 55% | 0.66 | 0.56 | 0.96 | 0.73 |
| 66 | 5.75 | Cu 43% | 1.10 | 0.96 | 1.50 | 1.19 |
| 67 | 6.03 | O 47% | 0.92 | 0.85 | 1.35 | 1.04 |
| 68 | 6.05 | Cu 38% | 0.69 | 0.60 | 0.70 | 0.66 |
| 69 | 6.37 | O 67% | 1.34 | 1.15 | 1.31 | 1.27 |
| 70 | 6.47 | O 38% | 0.87 | 0.82 | 0.79 | 0.83 |
| 71 | 6.62 | O 65% | 1.83 | 1.57 | 1.47 | 1.62 |
| 72 | 6.90 | O 47% | 0.93 | 0.74 | 1.29 | 0.99 |
| 73 | 6.90 | O 48% | 1.66 | 1.29 | 1.56 | 1.51 |
| 74 | 6.98 | O 54% | 1.06 | 0.91 | 1.33 | 1.10 |
| 75 | 7.46 | O 51% | 0.52 | 0.44 | 0.44 | 0.47 |
| 76 | 7.55 | O 76% | 0.79 | 0.80 | 0.43 | 0.67 |
| 77 | 7.55 | O 82% | 0.79 | 0.80 | 0.43 | 0.67 |
| 78 | 7.76 | O 86% | 0.93 | 0.83 | 0.67 | 0.81 |
| 79 | 7.81 | O 79% | 0.80 | 0.69 | 0.93 | 0.81 |
| 80 | 7.82 | O 82% | 0.80 | 0.69 | 0.93 | 0.81 |
| 81 | 8.12 | O 74% | 0.97 | 0.89 | 0.78 | 0.88 |
| 82 | 8.16 | O 85% | 0.56 | 0.58 | 0.53 | 0.56 |
| 83 | 8.35 | O 68% | 0.75 | 0.56 | 1.32 | 0.88 |
| 84 | 8.89 | O 62% | 0.81 | 0.52 | 1.18 | 0.84 |
| 85 | 8.95 | O 68% | 0.88 | 0.75 | 1.07 | 0.90 |
| 86 | 9.19 | O 72% | 0.85 | 0.77 | 0.81 | 0.81 |
| 87 | 9.27 | O 61% | 1.39 | 1.10 | 1.54 | 1.34 |
| 88 | 9.51 | O 70% | 0.69 | 0.42 | 1.60 | 0.90 |
| 89 | 9.56 | O 77% | 0.49 | 0.53 | 0.28 | 0.44 |
| 90 | 9.72 | O 57% | 1.20 | 0.88 | 1.20 | 1.09 |
| 91 | 10.16 | O 77% | 0.67 | 0.66 | 0.60 | 0.64 |
| 92 | 10.17 | O 70% | 0.88 | 0.67 | 1.56 | 1.04 |
| 93 | 10.65 | O 71% | 0.94 | 0.82 | 0.82 | 0.86 |
| 94 | 10.76 | O 49% | 0.50 | 0.25 | 1.35 | 0.70 |
| 95 | 11.09 | O 72% | 1.08 | 0.87 | 0.92 | 0.96 |
| 96 | 12.53 | O 92% | 0.83 | 0.73 | 1.89 | 1.15 |
| 97 | 12.74 | O 94% | 0.50 | 0.51 | 1.23 | 0.75 |
| 98 | 13.06 | O 81% | 0.84 | 0.58 | 1.51 | 0.98 |
| 99 | 13.18 | O 94% | 0.78 | 0.63 | 1.59 | 1.00 |
| 100 | 13.33 | O 79% | 0.68 | 0.41 | 1.20 | 0.76 |
| 101 | 13.54 | O 83% | 0.82 | 0.57 | 1.42 | 0.94 |
| 102 | 13.59 | O 85% | 0.63 | 0.54 | 1.28 | 0.82 |
| 103 | 13.66 | O 89% | 0.96 | 0.84 | 1.77 | 1.19 |
| 104 | 13.84 | O 83% | 0.59 | 0.38 | 1.26 | 0.75 |
| 105 | 14.06 | O 86% | 0.70 | 0.55 | 1.23 | 0.83 |
| 106 | 14.09 | O 91% | 0.90 | 0.78 | 1.77 | 1.15 |
| 107 | 14.40 | O 72% | 0.53 | 0.41 | 1.19 | 0.71 |
| 108 | 14.44 | O 93% | 0.62 | 0.46 | 1.18 | 0.75 |
| 109 | 14.55 | O 82% | 0.88 | 0.68 | 1.42 | 0.99 |
| 110 | 14.67 | O 87% | 0.57 | 0.39 | 1.46 | 0.80 |
| 111 | 14.98 | O 77% | 0.65 | 0.49 | 1.34 | 0.83 |
| 112 | 15.02 | O 78% | 0.70 | 0.49 | 1.47 | 0.89 |
| 113 | 15.44 | O 84% | 0.77 | 0.57 | 1.28 | 0.87 |
| 114 | 15.62 | O 82% | 0.74 | 0.55 | 1.38 | 0.89 |
| 115 | 15.68 | O 77% | 0.74 | 0.57 | 1.09 | 0.80 |
| 116 | 15.79 | O 78% | 0.75 | 0.55 | 1.23 | 0.84 |
| 117 | 16.02 | O 84% | 0.66 | 0.45 | 1.40 | 0.84 |
| 118 | 16.87 | O 76% | 0.18 | 0.04 | 0.26 | 0.16 |
| 119 | 17.16 | O 80% | 0.12 | 0.08 | 0.78 | 0.33 |
| 120 | 18.11 | O 73% | 0.35 | 0.29 | 0.48 | 0.37 |
| 121 | 21.54 | O 92% | 0.41 | 0.34 | 0.71 | 0.48 |
| 122 | 21.72 | O 89% | 0.48 | 0.44 | 0.79 | 0.57 |
| 123 | 21.90 | O 91% | 0.36 | 0.32 | 0.53 | 0.40 |
| 124 | 21.96 | O 87% | 0.13 | 0.11 | 0.17 | 0.14 |
| 125 | 22.41 | O 76% | 0.48 | 0.40 | 0.90 | 0.59 |
| 126 | 23.08 | O 78% | 0.13 | 0.10 | −0.06 | 0.06 |
| 127 | 23.49 | O 89% | 0.56 | 0.51 | 1.17 | 0.75 |
| 128 | 23.50 | O 72% | 0.29 | 0.23 | 0.22 | 0.25 |
| 129 | 23.71 | O 80% | 0.52 | 0.44 | 0.97 | 0.64 |
| 130 | 24.32 | O 88% | 0.57 | 0.54 | 1.25 | 0.79 |
| 131 | 24.44 | O 93% | 0.32 | 0.31 | 0.50 | 0.37 |
| 132 | 24.57 | O 92% | 0.32 | 0.32 | 0.57 | 0.40 |
| 133 | 24.60 | O 82% | 0.56 | 0.51 | 1.00 | 0.69 |
| 134 | 24.71 | O 97% | 0.22 | 0.19 | 0.29 | 0.23 |
| 135 | 24.80 | O 91% | 0.19 | 0.17 | 0.21 | 0.19 |
| 136 | 24.90 | O 92% | 0.19 | 0.19 | 0.27 | 0.22 |
| 137 | 24.93 | O 81% | 0.53 | 0.48 | 0.93 | 0.65 |
| 138 | 25.10 | O 80% | 0.39 | 0.34 | 0.50 | 0.41 |
| 139 | 25.20 | O 81% | 0.39 | 0.35 | 0.46 | 0.40 |
| 140 | 25.52 | O 80% | 0.33 | 0.27 | 0.31 | 0.30 |
| 141 | 28.16 | O 96% | 0.43 | 0.38 | 0.77 | 0.53 |
| 142 | 29.72 | O 59% | 0.50 | 0.45 | 1.08 | 0.68 |
| 143 | 30.04 | O 62% | 0.29 | 0.28 | 0.51 | 0.36 |
| 144 | 31.25 | O 59% | 0.32 | 0.26 | 0.17 | 0.25 |

Over the whole mesh, with the branches numbered by frequency at each wave vector:

| Branch | Range (THz) | Mean γ | Its standard deviation | Heat capacity at 300 K (k) | Mostly |
| --- | --- | --- | --- | --- | --- |
| 1 | 0.23 to 1.58 | 1.79 | 1.51 | 0.998 | Cu 56% |
| 2 | 0.26 to 1.62 | 1.22 | 0.56 | 0.997 | Cu 58% |
| 3 | 0.43 to 1.69 | 1.44 | 0.65 | 0.996 | Cu 59% |
| 4 | 1.30 to 1.75 | 1.46 | 0.64 | 0.995 | Cu 61% |
| 5 | 1.44 to 1.77 | 1.48 | 0.52 | 0.994 | Cu 66% |
| 6 | 1.50 to 1.83 | 1.42 | 0.51 | 0.994 | Cu 71% |
| 7 | 1.67 to 1.91 | 1.30 | 0.55 | 0.993 | Cu 75% |
| 8 | 1.72 to 1.96 | 1.16 | 0.47 | 0.993 | Cu 79% |
| 9 | 1.85 to 2.04 | 1.05 | 0.43 | 0.992 | Cu 77% |
| 10 | 1.94 to 2.07 | 1.03 | 0.37 | 0.991 | Cu 81% |
| 11 | 1.99 to 2.11 | 0.98 | 0.30 | 0.991 | Cu 80% |
| 12 | 2.05 to 2.17 | 1.22 | 0.35 | 0.991 | Cu 80% |
| 13 | 2.09 to 2.23 | 1.09 | 0.37 | 0.990 | Cu 81% |
| 14 | 2.15 to 2.29 | 1.39 | 0.42 | 0.990 | Cu 80% |
| 15 | 2.22 to 2.32 | 1.51 | 0.42 | 0.989 | Cu 81% |
| 16 | 2.26 to 2.42 | 1.58 | 0.41 | 0.989 | Cu 82% |
| 17 | 2.32 to 2.48 | 1.70 | 0.39 | 0.988 | Cu 84% |
| 18 | 2.35 to 2.51 | 1.57 | 0.32 | 0.988 | Cu 84% |
| 19 | 2.39 to 2.55 | 1.54 | 0.35 | 0.987 | Cu 85% |
| 20 | 2.44 to 2.58 | 1.62 | 0.35 | 0.987 | Cu 86% |
| 21 | 2.46 to 2.64 | 1.64 | 0.36 | 0.986 | Cu 86% |
| 22 | 2.51 to 2.66 | 1.73 | 0.31 | 0.986 | Cu 85% |
| 23 | 2.53 to 2.68 | 1.70 | 0.36 | 0.985 | Cu 86% |
| 24 | 2.60 to 2.71 | 1.79 | 0.32 | 0.985 | Cu 86% |
| 25 | 2.66 to 2.76 | 1.71 | 0.36 | 0.984 | Cu 85% |
| 26 | 2.70 to 2.81 | 1.71 | 0.29 | 0.984 | Cu 84% |
| 27 | 2.76 to 2.87 | 1.60 | 0.27 | 0.983 | Cu 83% |
| 28 | 2.79 to 2.93 | 1.56 | 0.22 | 0.983 | Cu 81% |
| 29 | 2.85 to 2.98 | 1.58 | 0.20 | 0.982 | Cu 80% |
| 30 | 2.89 to 3.01 | 1.58 | 0.26 | 0.982 | Cu 80% |
| 31 | 2.96 to 3.09 | 1.63 | 0.29 | 0.981 | Cu 83% |
| 32 | 3.03 to 3.13 | 1.55 | 0.24 | 0.980 | Cu 83% |
| 33 | 3.05 to 3.17 | 1.60 | 0.17 | 0.980 | Cu 84% |
| 34 | 3.08 to 3.22 | 1.65 | 0.23 | 0.979 | Cu 85% |
| 35 | 3.13 to 3.26 | 1.64 | 0.26 | 0.978 | Cu 84% |
| 36 | 3.17 to 3.31 | 1.44 | 0.26 | 0.978 | Cu 80% |
| 37 | 3.23 to 3.36 | 1.44 | 0.22 | 0.977 | Cu 81% |
| 38 | 3.28 to 3.43 | 1.26 | 0.23 | 0.977 | Cu 77% |
| 39 | 3.31 to 3.48 | 1.18 | 0.20 | 0.976 | Cu 74% |
| 40 | 3.37 to 3.56 | 1.17 | 0.21 | 0.975 | Cu 72% |
| 41 | 3.47 to 3.58 | 1.10 | 0.22 | 0.974 | Cu 74% |
| 42 | 3.52 to 3.69 | 1.21 | 0.19 | 0.973 | Cu 76% |
| 43 | 3.58 to 3.74 | 1.17 | 0.19 | 0.972 | Cu 74% |
| 44 | 3.62 to 3.80 | 1.17 | 0.17 | 0.971 | Cu 72% |
| 45 | 3.69 to 3.87 | 1.21 | 0.22 | 0.970 | Cu 73% |
| 46 | 3.73 to 3.92 | 1.22 | 0.23 | 0.969 | Cu 73% |
| 47 | 3.77 to 3.95 | 1.20 | 0.24 | 0.969 | Cu 74% |
| 48 | 3.88 to 4.02 | 1.09 | 0.19 | 0.968 | Cu 71% |
| 49 | 3.91 to 4.07 | 1.17 | 0.20 | 0.967 | Cu 70% |
| 50 | 3.97 to 4.13 | 1.21 | 0.20 | 0.966 | Cu 71% |
| 51 | 4.05 to 4.19 | 1.23 | 0.16 | 0.965 | Cu 66% |
| 52 | 4.10 to 4.30 | 1.27 | 0.18 | 0.963 | Cu 60% |
| 53 | 4.18 to 4.37 | 1.24 | 0.18 | 0.962 | Cu 58% |
| 54 | 4.20 to 4.47 | 1.15 | 0.17 | 0.961 | Cu 53% |
| 55 | 4.30 to 4.55 | 1.20 | 0.18 | 0.959 | Cu 51% |
| 56 | 4.39 to 4.64 | 1.23 | 0.22 | 0.958 | Cu 47% |
| 57 | 4.48 to 4.71 | 1.19 | 0.22 | 0.956 | Cu 46% |
| 58 | 4.58 to 4.83 | 1.36 | 0.17 | 0.954 | Cu 45% |
| 59 | 4.61 to 4.92 | 1.20 | 0.12 | 0.952 | Cu 45% |
| 60 | 4.73 to 5.01 | 1.11 | 0.12 | 0.951 | Cu 45% |
| 61 | 4.90 to 5.16 | 1.02 | 0.17 | 0.948 | O 46% |
| 62 | 5.02 to 5.26 | 1.12 | 0.21 | 0.946 | O 50% |
| 63 | 5.13 to 5.38 | 1.15 | 0.24 | 0.943 | O 51% |
| 64 | 5.23 to 5.51 | 1.16 | 0.20 | 0.940 | O 50% |
| 65 | 5.37 to 5.77 | 1.38 | 0.20 | 0.936 | O 60% |
| 66 | 5.56 to 5.95 | 1.21 | 0.19 | 0.932 | O 51% |
| 67 | 5.67 to 6.15 | 1.20 | 0.18 | 0.928 | O 53% |
| 68 | 6.11 to 6.48 | 1.01 | 0.12 | 0.920 | O 54% |
| 69 | 6.31 to 6.53 | 1.01 | 0.15 | 0.917 | O 53% |
| 70 | 6.38 to 6.73 | 0.98 | 0.16 | 0.914 | O 49% |
| 71 | 6.56 to 6.86 | 1.07 | 0.19 | 0.909 | O 55% |
| 72 | 6.64 to 6.97 | 1.17 | 0.16 | 0.906 | O 52% |
| 73 | 6.71 to 7.09 | 1.17 | 0.23 | 0.903 | O 53% |
| 74 | 6.94 to 7.20 | 1.06 | 0.20 | 0.899 | O 54% |
| 75 | 7.16 to 7.47 | 0.76 | 0.24 | 0.895 | O 56% |
| 76 | 7.33 to 7.54 | 0.64 | 0.14 | 0.890 | O 63% |
| 77 | 7.48 to 7.68 | 0.60 | 0.08 | 0.886 | O 62% |
| 78 | 7.60 to 7.84 | 0.57 | 0.10 | 0.881 | O 69% |
| 79 | 7.77 to 7.98 | 0.75 | 0.14 | 0.877 | O 76% |
| 80 | 7.86 to 8.16 | 0.80 | 0.09 | 0.874 | O 77% |
| 81 | 8.01 to 8.26 | 0.89 | 0.10 | 0.870 | O 78% |
| 82 | 8.15 to 8.37 | 0.73 | 0.13 | 0.866 | O 79% |
| 83 | 8.30 to 8.49 | 0.85 | 0.08 | 0.862 | O 77% |
| 84 | 8.67 to 8.90 | 0.90 | 0.05 | 0.849 | O 67% |
| 85 | 8.91 to 9.11 | 0.95 | 0.08 | 0.844 | O 70% |
| 86 | 9.08 to 9.20 | 1.04 | 0.10 | 0.840 | O 69% |
| 87 | 9.20 to 9.34 | 1.08 | 0.11 | 0.835 | O 69% |
| 88 | 9.46 to 9.62 | 0.91 | 0.08 | 0.827 | O 70% |
| 89 | 9.57 to 9.87 | 0.90 | 0.16 | 0.822 | O 70% |
| 90 | 9.73 to 9.97 | 1.04 | 0.09 | 0.816 | O 68% |
| 91 | 9.95 to 10.18 | 0.90 | 0.05 | 0.809 | O 68% |
| 92 | 10.19 to 10.37 | 0.67 | 0.04 | 0.801 | O 78% |
| 93 | 10.36 to 10.65 | 0.77 | 0.06 | 0.795 | O 72% |
| 94 | 10.63 to 10.77 | 0.77 | 0.07 | 0.788 | O 60% |
| 95 | 10.71 to 11.08 | 0.84 | 0.06 | 0.781 | O 71% |
| 96 | 12.27 to 12.56 | 0.96 | 0.06 | 0.727 | O 91% |
| 97 | 12.60 to 12.85 | 0.89 | 0.08 | 0.716 | O 91% |
| 98 | 12.72 to 13.06 | 0.80 | 0.09 | 0.710 | O 90% |
| 99 | 12.89 to 13.18 | 1.02 | 0.08 | 0.705 | O 87% |
| 100 | 13.00 to 13.40 | 0.77 | 0.10 | 0.695 | O 85% |
| 101 | 13.33 to 13.56 | 0.86 | 0.08 | 0.689 | O 82% |
| 102 | 13.51 to 13.71 | 0.97 | 0.07 | 0.684 | O 82% |
| 103 | 13.67 to 13.93 | 1.10 | 0.06 | 0.677 | O 85% |
| 104 | 13.85 to 14.14 | 1.00 | 0.11 | 0.669 | O 83% |
| 105 | 14.03 to 14.28 | 1.01 | 0.10 | 0.663 | O 83% |
| 106 | 14.10 to 14.45 | 0.90 | 0.10 | 0.657 | O 84% |
| 107 | 14.32 to 14.70 | 0.90 | 0.07 | 0.651 | O 83% |
| 108 | 14.45 to 14.75 | 0.89 | 0.06 | 0.647 | O 84% |
| 109 | 14.53 to 14.93 | 0.81 | 0.04 | 0.642 | O 85% |
| 110 | 14.66 to 15.05 | 0.81 | 0.04 | 0.638 | O 85% |
| 111 | 14.96 to 15.18 | 0.83 | 0.05 | 0.631 | O 81% |
| 112 | 15.05 to 15.34 | 0.83 | 0.04 | 0.625 | O 80% |
| 113 | 15.19 to 15.43 | 0.84 | 0.02 | 0.620 | O 83% |
| 114 | 15.37 to 15.61 | 0.86 | 0.04 | 0.614 | O 81% |
| 115 | 15.53 to 15.82 | 0.81 | 0.03 | 0.607 | O 79% |
| 116 | 15.62 to 16.08 | 0.81 | 0.03 | 0.602 | O 78% |
| 117 | 15.93 to 16.12 | 0.78 | 0.02 | 0.594 | O 84% |
| 118 | 16.87 to 16.97 | 0.18 | 0.01 | 0.561 | O 76% |
| 119 | 17.16 to 17.25 | 0.33 | 0.00 | 0.551 | O 81% |
| 120 | 18.11 to 18.40 | 0.39 | 0.01 | 0.516 | O 74% |
| 121 | 21.46 to 21.57 | 0.47 | 0.01 | 0.405 | O 92% |
| 122 | 21.74 to 21.85 | 0.56 | 0.05 | 0.396 | O 90% |
| 123 | 21.88 to 21.97 | 0.34 | 0.05 | 0.392 | O 91% |
| 124 | 21.93 to 22.19 | 0.18 | 0.08 | 0.388 | O 89% |
| 125 | 22.33 to 22.82 | 0.57 | 0.03 | 0.374 | O 75% |
| 126 | 23.08 to 23.28 | 0.15 | 0.05 | 0.355 | O 77% |
| 127 | 23.41 to 23.57 | 0.51 | 0.11 | 0.346 | O 82% |
| 128 | 23.53 to 23.71 | 0.48 | 0.16 | 0.341 | O 79% |
| 129 | 23.69 to 24.16 | 0.59 | 0.12 | 0.336 | O 80% |
| 130 | 24.32 to 24.41 | 0.76 | 0.02 | 0.321 | O 88% |
| 131 | 24.44 to 24.54 | 0.43 | 0.06 | 0.318 | O 91% |
| 132 | 24.52 to 24.60 | 0.39 | 0.12 | 0.316 | O 92% |
| 133 | 24.57 to 24.70 | 0.42 | 0.15 | 0.314 | O 89% |
| 134 | 24.69 to 24.76 | 0.45 | 0.09 | 0.312 | O 91% |
| 135 | 24.75 to 24.84 | 0.33 | 0.08 | 0.309 | O 90% |
| 136 | 24.82 to 24.95 | 0.38 | 0.11 | 0.307 | O 89% |
| 137 | 24.92 to 25.10 | 0.40 | 0.12 | 0.304 | O 85% |
| 138 | 25.08 to 25.20 | 0.40 | 0.04 | 0.301 | O 80% |
| 139 | 25.17 to 25.51 | 0.35 | 0.05 | 0.296 | O 81% |
| 140 | 25.46 to 25.77 | 0.32 | 0.02 | 0.289 | O 80% |
| 141 | 28.16 to 28.18 | 0.52 | 0.00 | 0.229 | O 96% |
| 142 | 29.68 to 30.05 | 0.67 | 0.03 | 0.197 | O 59% |
| 143 | 30.04 to 30.23 | 0.37 | 0.03 | 0.190 | O 62% |
| 144 | 31.26 to 31.45 | 0.25 | 0.00 | 0.169 | O 59% |

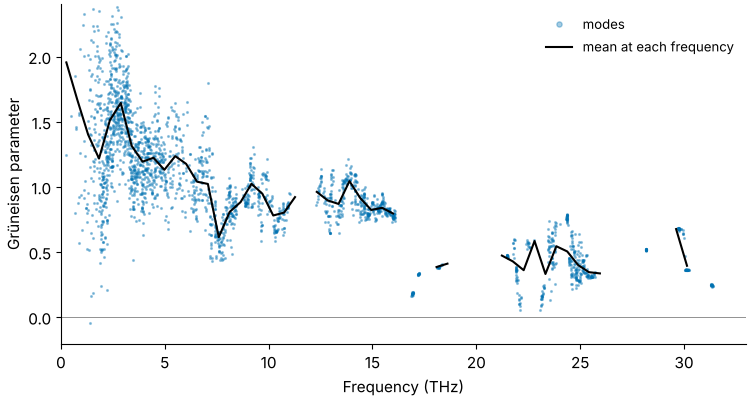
The volume Grüneisen parameters of 2,500 modes of S73 picked at random from the mesh, of which 12 lie outside the plot. A positive one softens as the crystal swells. Modes with a negative one hold 0.0% of the heat capacity at 300 K.

#### Expansion to first order

Warming at a fixed cell builds up a thermal pressure, positive in compression, whose slope with temperature is Σ c·γᵢ/V over the modes, where c is a mode's heat capacity. Letting the cell yield turns that into α = S·Σ c·γ/V. At 300 K, Cv = 2.3538 k per atom and V = 11.856 Å³ per atom, so Cv/V = 2.7411 MPa/K.

| Direction | γ, weighted by heat capacity | Thermal pressure's slope (MPa/K) | α (10⁻⁶/K) |
| --- | --- | --- | --- |
| xx | 1.179 | 3.232 | 19.35 |
| yy | 1.084 | 2.973 | 22.70 |
| zz | 1.098 | 3.009 | −1.10 |
| yz | 0.008 | 0.021 | −9.54 |
| xz | 0.004 | 0.012 | −6.88 |
| xy | −0.131 | −0.359 | 9.15 |

The first three add up to a volume coefficient of 40.9×10⁻⁶/K, and the shears are engineering strains. The tensor's principal values are −2.3, 16.2, 27.1×10⁻⁶/K. Zero-point motion alone swells the static cell by 0.59% in volume. The heat capacity at constant pressure adds T·V·α·C·α, which is 0.0317 k per atom at 300 K.

| T (K) | γ = αBV/Cv | α along a (10⁻⁶/K) | along b | along c | α volume | Volume over the static one (%) | Cp (J/(K mol of atoms)) |
| --- | --- | --- | --- | --- | --- | --- | --- |
| 30 | 1.572 | 4.46 | 4.46 | 1.17 | 8.51 | 0.599 | 2.595 |
| 40 | 1.513 | 7.05 | 7.05 | 2.39 | 13.56 | 0.610 | 4.299 |
| 50 | 1.472 | 9.20 | 9.20 | 3.65 | 17.92 | 0.626 | 5.845 |
| 75 | 1.385 | 12.87 | 12.87 | 6.04 | 25.62 | 0.681 | 8.894 |
| 100 | 1.309 | 15.04 | 15.04 | 7.37 | 30.28 | 0.752 | 11.136 |
| 125 | 1.244 | 16.43 | 16.43 | 8.08 | 33.30 | 0.831 | 12.907 |
| 150 | 1.189 | 17.36 | 17.36 | 8.49 | 35.40 | 0.917 | 14.374 |
| 200 | 1.104 | 18.51 | 18.51 | 8.91 | 38.12 | 1.102 | 16.704 |
| 250 | 1.045 | 19.16 | 19.16 | 9.13 | 39.81 | 1.297 | 18.472 |
| 300 | 1.003 | 19.58 | 19.58 | 9.27 | 40.95 | 1.499 | 19.834 |
| 350 | 0.973 | 19.86 | 19.86 | 9.38 | 41.76 | 1.706 | 20.891 |
| 400 | 0.952 | 20.06 | 20.06 | 9.46 | 42.35 | 1.916 | 21.718 |
| 450 | 0.935 | 20.21 | 20.21 | 9.53 | 42.80 | 2.129 | 22.374 |
| 500 | 0.923 | 20.32 | 20.32 | 9.58 | 43.15 | 2.344 | 22.901 |
| 600 | 0.906 | 20.48 | 20.48 | 9.65 | 43.63 | 2.778 | 23.690 |
| 700 | 0.896 | 20.57 | 20.57 | 9.70 | 43.94 | 3.216 | 24.249 |
| 800 | 0.888 | 20.64 | 20.64 | 9.73 | 44.16 | 3.657 | 24.669 |
| 900 | 0.883 | 20.69 | 20.69 | 9.76 | 44.31 | 4.099 | 25.000 |
| 1000 | 0.880 | 20.72 | 20.72 | 9.77 | 44.42 | 4.543 | 25.273 |

Under 30 K the mesh is too coarse for the few modes that count.

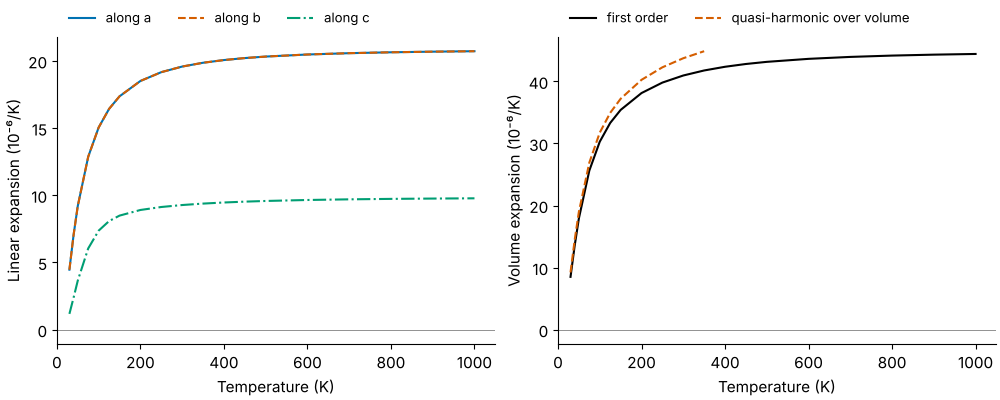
The coefficients of thermal expansion of S73, along the conventional cell's axes to first order (left) and of its volume (right). The quasi-harmonic curve ends where its least free energy leaves the volumes in the fit, or at 1,000 K.

#### The quasi-harmonic approximation over volume

At each of these volumes the cell's shape and the atoms were relaxed in the static potential, and the phonons were calculated again. Energies are in meV per atom, the static one being measured from the static minimum.

| Change (%) | Volume (Å³/atom) | Static energy | Static pressure (GPa) | Lowest mode (THz) | Mean (THz) | Phonons' free energy at 0 K | 300 K | 600 K | 900 K | In the fit |
| --- | --- | --- | --- | --- | --- | --- | --- | --- | --- | --- |
| −3.5 | 11.441 | 3.33 | 2.692 | 0.27 | 10.042 | 62.29 | 22.57 | −80.82 | −221.09 | yes |
| −2.0 | 11.619 | 1.05 | 1.451 | 0.24 | 9.955 | 61.76 | 21.34 | −83.08 | −224.41 | yes |
| −1.0 | 11.737 | 0.25 | 0.698 | 0.24 | 9.902 | 61.43 | 20.55 | −84.54 | −226.57 | yes |
| 0.0 | 11.856 | 0.00 | 0.000 | 0.22 | 9.853 | 61.12 | 19.79 | −85.94 | −228.62 | yes |
| 1.0 | 11.974 | 0.24 | −0.645 | 0.21 | 9.807 | 60.84 | 19.05 | −87.32 | −230.66 | yes |
| 2.0 | 12.093 | 0.94 | −1.239 | 0.17 | 9.763 | 60.57 | 18.30 | −88.72 | −232.74 | yes |
| 3.5 | 12.271 | 1.44 | −1.388 | 0.20 | 9.804 | 60.82 | 18.20 | −89.09 | −233.34 | no |
| 5.0 | 12.448 | −0.31 | −0.679 | 0.18 | 9.959 | 61.78 | 19.00 | −88.08 | −232.00 | no |
| 7.0 | 12.686 | 1.18 | −1.314 | 0.17 | 9.941 | 61.67 | 18.40 | −89.26 | −233.78 | no |
| 9.5 | 12.982 | 4.30 | −2.053 | 0.15 | 9.915 | 61.51 | 17.67 | −90.69 | −235.91 | no |

Modes that are imaginary or under 0.1 THz are left out of the sums, and take their entropy with them. So the fit uses the longest run of volumes round the static one in which a real lowest mode keeps a third of its frequency, the share that is left out changes by under 0.05%, the cell relaxed, and the results lie on smooth curves.

The static energy is fitted by a third-order Birch–Murnaghan curve, which gives the calculated pressures within 0.01 GPa, and the phonons' free energy by a parabola, which misses it at 300 K by at most 0.012 meV per atom. Their sum F is least at the equilibrium volume. There B = V·∂²F/∂V², α = (∂s/∂V)/B with s the entropy, and Cp = Cv + T·V·B·α².

| T (K) | Volume (Å³/atom) | B (GPa) | α volume (10⁻⁶/K) | The same to first order | Cp (J/(K mol of atoms)) |
| --- | --- | --- | --- | --- | --- |
| 0 | 11.9254 | 67.3 | 0.0 | 0.0 | 0.000 |
| 50 | 11.9299 | 66.9 | 19.0 | 17.9 | 5.906 |
| 75 | 11.9368 | 66.6 | 26.9 | 25.6 | 8.953 |
| 100 | 11.9456 | 66.2 | 31.7 | 30.3 | 11.191 |
| 125 | 11.9555 | 65.8 | 34.9 | 33.3 | 12.958 |
| 150 | 11.9664 | 65.4 | 37.2 | 35.4 | 14.422 |
| 200 | 11.9896 | 64.6 | 40.2 | 38.1 | 16.748 |
| 250 | 12.0145 | 63.8 | 42.3 | 39.8 | 18.514 |
| 300 | 12.0403 | 63.1 | 43.7 | 40.9 | 19.872 |
| 350 | 12.0670 | 62.3 | 44.9 | 41.8 | 20.926 |

By 400 K the least free energy has left the volumes in the fit, and no value is given.

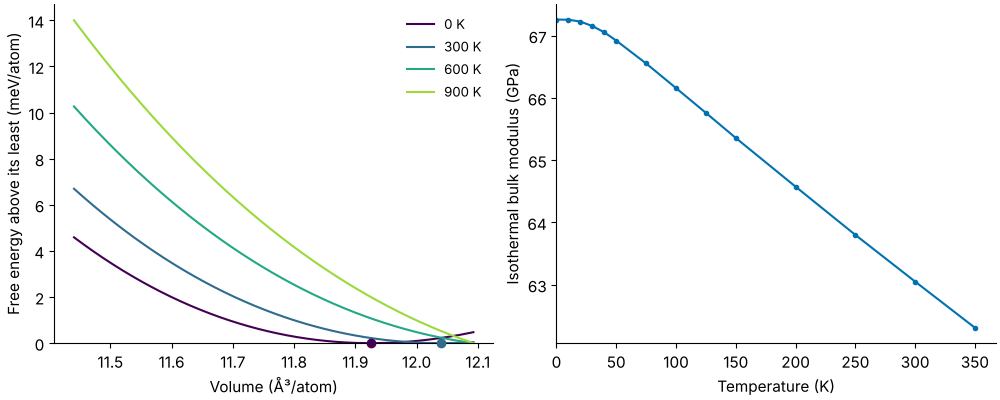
The fitted quasi-harmonic free energy of S73 against volume, each curve measured from its own lowest value, with a dot on each minimum that lies inside the range (left). The bulk modulus is the curvature at the minimum (right).

#### Error bars

The first-order calculation was repeated with a supercell of 1536 atoms, a mesh of 6×6×4 and strains of ±1.0%. Its lowest mode is 0.31 THz. At 300 K the two runs give the following.

| Run | α along a (10⁻⁶/K) | along b | along c | α volume | γ = αBV/Cv | Static B (GPa) | Cp (J/(K mol of atoms)) | Entropy (J/(K mol of atoms)) |
| --- | --- | --- | --- | --- | --- | --- | --- | --- |
| Main | 19.58 | 19.58 | 9.27 | 40.95 | 1.00 | 67.15 | 19.83 | 25.88 |
| Repeated | 19.64 | 19.64 | 9.66 | 40.57 | 0.99 | 66.92 | 19.83 | 25.88 |

The fit over volume was repeated without an outer volume.

| Fit | B (GPa) | α volume (10⁻⁶/K) |
| --- | --- | --- |
| All volumes | 63.05 | 43.73 |
| Without the smallest | 62.15 | 44.88 |

| Value | Source | Arithmetic | Change |
| --- | --- | --- | --- |
| Volume expansion, first order (10⁻⁶/K) | supercell, mesh and strain | 40.57 − 40.95 | −0.38 |
| Volume expansion, first order (10⁻⁶/K) | the two theories | 43.73 − 40.95 | 2.78 |
| Volume expansion, quasi-harmonic over volume (10⁻⁶/K) | the two theories | 40.95 − 43.73 | −2.78 |
| Volume expansion, quasi-harmonic over volume (10⁻⁶/K) | the fit's range | 44.88 − 43.73 | 1.15 |
| Grüneisen parameter, αBV/Cv | supercell, mesh and strain | 0.99 − 1.00 | −0.01 |
| Grüneisen parameter, αBV/Cv | the two theories | 2.78 × 0.0245, which is BV/Cv in 10⁶ K | 0.07 |
| Cp (J/(K mol of atoms)) | supercell, mesh and strain | 19.83 − 19.83 | 0.00 |
| Cp (J/(K mol of atoms)) | the expansion's bar | 2 × 2.81/45.60 × 0.26, which is Cp − Cv; 45.60 is the sum of the principal expansions without their signs | 0.03 |
| Vibrational entropy (J/(K mol of atoms)) | supercell, mesh and strain | 25.88 − 25.88 | 0.00 |
| Static bulk modulus (GPa) | supercell, mesh and strain | 66.92 − 67.15 | −0.23 |
| Bulk modulus, quasi-harmonic over volume (GPa) | the fit's range | 62.15 − 63.05 | −0.90 |

A value's bar is the root of the sum of the squares of its changes, and at least one in the last place that is printed.

### The polymorph's values

| At 300 K | Value | Error bar | The bar covers |
| --- | --- | --- | --- |
| Volume expansion, first order (10⁻⁶/K) | 40.9 | ±2.8 | supercell, mesh and strain; the two theories |
| Volume expansion, quasi-harmonic over volume (10⁻⁶/K) | 43.7 | ±3.0 | the two theories; the fit's range |
| Grüneisen parameter, αBV/Cv | 1.00 | ±0.07 | supercell, mesh and strain; the two theories |
| Cp (J/(K mol of atoms)) | 19.83 | ±0.03 | supercell, mesh and strain; the expansion's bar |
| Vibrational entropy (J/(K mol of atoms)) | 25.88 | ±0.01 | supercell, mesh and strain |
| Static bulk modulus (GPa) | 67.1 | ±0.2 | supercell, mesh and strain |
| Bulk modulus, quasi-harmonic over volume (GPa) | 63.1 | ±0.9 | the fit's range |
| Cp (J/(g K)) | 0.472 | ±0.001 | supercell, mesh and strain; the expansion's bar |
| Debye temperature of the hot limit, from the mean square frequency (K) | 788 | not calculated | nothing |

The linear expansion of S73 at 300 K, to first order and in 10⁻⁶/K, is:

| Run | Along a | Along b | Along c | Least principal value | Middle | Greatest |
| --- | --- | --- | --- | --- | --- | --- |
| Main | 19.6 | 19.6 | 9.3 | −2.3 | 16.2 | 27.1 |
| Repeated with other settings | 19.6 | 19.6 | 9.7 | −2.5 | 17.0 | 26.0 |

As a test, six supercells were drawn from the harmonic phonons' own distribution of displacements, with zero-point motion. This is the rms force that the harmonic constants miss in them, as a share of the whole, at the first of 100, 300 and 600 K where it passes 40%. The test's supercell is smaller than the phonons', and has harmonic constants of its own. A large share need not shift an element's mean frequency much.

| T (K) | All atoms of S73 | O | P | V | Cu | As | Ta |
| --- | --- | --- | --- | --- | --- | --- | --- |
| 600 | 40% | 41% | 29% | 28% | 55% | 27% | 33% |

No bar covers anharmonicity beyond the quasi-harmonic level or the functional's error. In S73 40% of the rms force at 600 K isn't harmonic, so its values at that temperature and above are rough. No separate long-range electric term is added to the phonons, so the splitting of longitudinal from transverse optical modes is missing at Γ and rough near it. Values above room temperature assume that the phase survives.

The route over volume fits a parabola to the phonons' free energy and entropy. On the same volumes, other polynomials give:

| T (K) | Fit | Volume expansion (10⁻⁶/K) | Bulk modulus (GPa) |
| --- | --- | --- | --- |
| 300 | Parabola, as above | 43.7 | 63.1 |
| 300 | Cubic | 47.3 | 59.8 |
| 300 | Quartic | 52.4 | 54.8 |

So these quasi-harmonic values hang on the fit's order, which no bar covers. The higher orders also follow the noise more, so they don't replace the parabola's.

## Thermal conductivity of the lattice of polymorph S73

The phonons here are calculated in the learned interatomic potential that was used for the structure search.

Phonons carry heat in two ways. Each mode travels as a particle until it is scattered, which gives κ = Σ c·v·v·τ/V from its heat capacity c, group velocity v and lifetime τ. Where branches lie closer together than their widths, heat also passes between them like a wave. That second part, the coherence, comes from the terms of the Green–Kubo formula that join two different branches at one wave vector, each weighted by a Lorentzian of their difference in frequency with the sum of their widths. It is negligible in simple crystals, but its share grows with temperature, and it can dominate in large or soft cells. Both need the modes' widths, and so the cubic part of the energy.

### Polymorph S73

The structure (48 atoms in the primitive cell) is at rest in the potential, and its harmonic constants come from a supercell of 3408 atoms.

#### How anharmonic it is

Six supercells were drawn at each temperature from the harmonic phonons' own distribution of displacements, with zero-point motion and without modes under 0.3 THz. The measure is the rms of the force that the harmonic constants miss, over the rms of the whole force. The test's supercell is smaller than the phonons', and has harmonic constants of its own. Perturbation theory is taken here to be rough where that passes 0.4.

| T (K) | All atoms | O | P | V | Cu | As | Ta |
| --- | --- | --- | --- | --- | --- | --- | --- |
| 100 | 0.190 | 0.188 | 0.195 | 0.157 | 0.236 | 0.176 | 0.192 |
| 300 | 0.246 | 0.250 | 0.187 | 0.228 | 0.330 | 0.205 | 0.215 |
| 600 | 0.405 | 0.408 | 0.287 | 0.280 | 0.550 | 0.271 | 0.328 |

#### Third-order force constants

Each atom of the primitive cell was moved by ±0.03 Å along each axis, together with each atom within 5.01 Å of it, in a supercell of 192 atoms. That took 71,496 supercells. From the force F on a third atom, Φ = −[F(+,+) − F(+,−) − F(−,+) + F(−,−)]/(4h²), where h is the step. The constants were kept for the 39,294 ordered sets of three atoms, the first in the primitive cell, that all lie within that range of one another. They should not depend on the order of the three, and averaging over the orders changed them by 0.39%. They should also sum to zero over any one atom, since moving the whole crystal costs nothing. The cut-off breaks that rule slightly, and restoring it changed them by 0.56%.

#### Widths

A mode decays into two others, or merges with one, at a rate given by the golden rule, and its width is that rate over 2π. The sum runs over a mesh of 96 wave vectors, of which 36 are distinct, with tetrahedra for the conservation of energy. Natural isotopes add a width that doesn't depend on temperature. Widths here are full widths in THz, and a lifetime is τ = 1/(2π × width). These are the optical modes at Γ. The rule fails for a mode that is wider than its frequency, and overstates the isotopes' width in a flat branch. No separate long-range electric term is added to the phonons, so the splitting of longitudinal from transverse optical modes is missing at Γ and rough near it.

| Mode | THz | Width at 100 K | 300 K | 600 K | From isotopes | Lifetime at 300 K (ps) |
| --- | --- | --- | --- | --- | --- | --- |
| 4 | 1.38 | 0.0381 | 0.1400 | 0.2878 | 0.0000 | 1.14 |
| 5 | 1.58 | 0.0097 | 0.0362 | 0.0748 | 0.0001 | 4.38 |
| 6 | 1.71 | 0.0146 | 0.0540 | 0.1109 | 0.0003 | 2.94 |
| 7 | 1.77 | 0.0167 | 0.0614 | 0.1260 | 0.0003 | 2.58 |
| 8 | 1.85 | 0.0193 | 0.0705 | 0.1447 | 0.0007 | 2.23 |
| 9 | 1.87 | 0.0124 | 0.0456 | 0.0936 | 0.0007 | 3.44 |
| 10 | 1.90 | 0.0151 | 0.0575 | 0.1187 | 0.0004 | 2.75 |
| 11 | 2.00 | 0.0138 | 0.0515 | 0.1059 | 0.0005 | 3.06 |
| 12 | 2.11 | 0.0099 | 0.0367 | 0.0757 | 0.0013 | 4.19 |
| 13 | 2.15 | 0.0163 | 0.0594 | 0.1218 | 0.0002 | 2.67 |
| 14 | 2.22 | 0.0193 | 0.0710 | 0.1457 | 0.0011 | 2.21 |
| 15 | 2.23 | 0.0308 | 0.1125 | 0.2301 | 0.0009 | 1.40 |
| 16 | 2.30 | 0.0173 | 0.0662 | 0.1366 | 0.0007 | 2.38 |
| 17 | 2.34 | 0.0227 | 0.0844 | 0.1732 | 0.0015 | 1.85 |
| 18 | 2.36 | 0.0151 | 0.0554 | 0.1135 | 0.0010 | 2.82 |
| 19 | 2.44 | 0.0110 | 0.0403 | 0.0826 | 0.0005 | 3.90 |
| 20 | 2.45 | 0.0141 | 0.0516 | 0.1057 | 0.0011 | 3.02 |
| 21 | 2.47 | 0.0149 | 0.0557 | 0.1145 | 0.0016 | 2.78 |
| 22 | 2.50 | 0.0426 | 0.1505 | 0.3081 | 0.0013 | 1.05 |
| 23 | 2.64 | 0.0154 | 0.0578 | 0.1190 | 0.0015 | 2.68 |
| 24 | 2.64 | 0.0158 | 0.0579 | 0.1187 | 0.0016 | 2.68 |
| 25 | 2.70 | 0.0132 | 0.0512 | 0.1065 | 0.0006 | 3.07 |
| 26 | 2.80 | 0.0242 | 0.0873 | 0.1788 | 0.0018 | 1.79 |
| 27 | 2.85 | 0.0175 | 0.0660 | 0.1362 | 0.0013 | 2.36 |
| 28 | 2.87 | 0.0109 | 0.0401 | 0.0825 | 0.0007 | 3.90 |
| 29 | 2.90 | 0.0131 | 0.0494 | 0.1020 | 0.0015 | 3.13 |
| 30 | 2.96 | 0.0246 | 0.0896 | 0.1838 | 0.0012 | 1.75 |
| 31 | 3.05 | 0.0168 | 0.0632 | 0.1306 | 0.0017 | 2.45 |
| 32 | 3.12 | 0.0114 | 0.0433 | 0.0895 | 0.0017 | 3.54 |
| 33 | 3.18 | 0.0147 | 0.0561 | 0.1161 | 0.0018 | 2.75 |
| 34 | 3.23 | 0.0129 | 0.0492 | 0.1019 | 0.0017 | 3.13 |
| 35 | 3.23 | 0.0140 | 0.0534 | 0.1105 | 0.0016 | 2.90 |
| 36 | 3.25 | 0.0184 | 0.0654 | 0.1340 | 0.0008 | 2.40 |
| 37 | 3.31 | 0.0217 | 0.0771 | 0.1577 | 0.0043 | 1.96 |
| 38 | 3.33 | 0.0192 | 0.0701 | 0.1440 | 0.0013 | 2.23 |
| 39 | 3.33 | 0.0135 | 0.0512 | 0.1062 | 0.0008 | 3.06 |
| 40 | 3.46 | 0.0254 | 0.0905 | 0.1856 | 0.0005 | 1.75 |
| 41 | 3.56 | 0.0176 | 0.0609 | 0.1243 | 0.0019 | 2.54 |
| 42 | 3.61 | 0.0215 | 0.0707 | 0.1436 | 0.0027 | 2.17 |
| 43 | 3.73 | 0.0268 | 0.0885 | 0.1796 | 0.0024 | 1.75 |
| 44 | 3.76 | 0.0365 | 0.1233 | 0.2512 | 0.0013 | 1.28 |
| 45 | 3.77 | 0.0247 | 0.0852 | 0.1740 | 0.0014 | 1.84 |
| 46 | 3.79 | 0.0315 | 0.1087 | 0.2222 | 0.0015 | 1.44 |
| 47 | 3.87 | 0.0365 | 0.1227 | 0.2492 | 0.0035 | 1.26 |
| 48 | 3.89 | 0.0231 | 0.0798 | 0.1631 | 0.0009 | 1.97 |
| 49 | 3.96 | 0.0340 | 0.1159 | 0.2364 | 0.0015 | 1.36 |
| 50 | 4.05 | 0.0228 | 0.0759 | 0.1553 | 0.0053 | 1.96 |
| 51 | 4.13 | 0.0444 | 0.1504 | 0.3066 | 0.0015 | 1.05 |
| 52 | 4.22 | 0.0794 | 0.2621 | 0.5333 | 0.0010 | 0.605 |
| 53 | 4.23 | 0.0503 | 0.1682 | 0.3427 | 0.0014 | 0.939 |
| 54 | 4.38 | 0.0602 | 0.2011 | 0.4108 | 0.0011 | 0.787 |
| 55 | 4.41 | 0.0677 | 0.2340 | 0.4802 | 0.0005 | 0.679 |
| 56 | 4.46 | 0.0648 | 0.2224 | 0.4574 | 0.0010 | 0.712 |
| 57 | 4.57 | 0.0437 | 0.1463 | 0.3001 | 0.0007 | 1.08 |
| 58 | 4.74 | 0.0808 | 0.2879 | 0.5979 | 0.0004 | 0.552 |
| 59 | 4.78 | 0.0634 | 0.2092 | 0.4266 | 0.0012 | 0.756 |
| 60 | 4.85 | 0.0869 | 0.2804 | 0.5697 | 0.0003 | 0.567 |
| 61 | 4.98 | 0.0743 | 0.2408 | 0.4892 | 0.0008 | 0.659 |
| 62 | 5.01 | 0.0800 | 0.2771 | 0.5704 | 0.0003 | 0.574 |
| 63 | 5.22 | 0.1153 | 0.3688 | 0.7480 | 0.0006 | 0.431 |
| 64 | 5.35 | 0.1299 | 0.4164 | 0.8479 | 0.0004 | 0.382 |
| 65 | 5.45 | 0.0865 | 0.2699 | 0.5471 | 0.0001 | 0.589 |
| 66 | 5.75 | 0.0938 | 0.2963 | 0.6019 | 0.0004 | 0.536 |
| 67 | 6.03 | 0.0918 | 0.3182 | 0.6582 | 0.0002 | 0.500 |
| 68 | 6.05 | 0.0766 | 0.2494 | 0.5115 | 0.0001 | 0.638 |
| 69 | 6.37 | 0.1256 | 0.4122 | 0.8482 | 0.0005 | 0.386 |
| 70 | 6.47 | 0.0872 | 0.2802 | 0.5728 | 0.0011 | 0.566 |
| 71 | 6.62 | 0.1307 | 0.4467 | 0.9228 | 0.0007 | 0.356 |
| 72 | 6.90 | 0.0756 | 0.2650 | 0.5539 | 0.0004 | 0.600 |
| 73 | 6.90 | 0.1448 | 0.4634 | 0.9481 | 0.0012 | 0.343 |
| 74 | 6.98 | 0.1028 | 0.3276 | 0.6705 | 0.0009 | 0.485 |
| 75 | 7.46 | 0.0768 | 0.2509 | 0.5167 | 0.0004 | 0.633 |
| 76 | 7.55 | 0.1124 | 0.3760 | 0.7793 | 0.0009 | 0.422 |
| 77 | 7.55 | 0.1300 | 0.4286 | 0.8858 | 0.0012 | 0.370 |
| 78 | 7.76 | 0.1039 | 0.3294 | 0.6791 | 0.0012 | 0.481 |
| 79 | 7.81 | 0.1104 | 0.3567 | 0.7372 | 0.0003 | 0.446 |
| 80 | 7.82 | 0.1091 | 0.3538 | 0.7332 | 0.0003 | 0.449 |
| 81 | 8.12 | 0.1123 | 0.3618 | 0.7471 | 0.0027 | 0.437 |
| 82 | 8.16 | 0.1104 | 0.3486 | 0.7167 | 0.0009 | 0.455 |
| 83 | 8.35 | 0.1237 | 0.4062 | 0.8495 | 0.0008 | 0.391 |
| 84 | 8.89 | 0.0811 | 0.2806 | 0.5962 | 0.0003 | 0.567 |
| 85 | 8.95 | 0.1624 | 0.4835 | 0.9974 | 0.0024 | 0.328 |
| 86 | 9.19 | 0.0835 | 0.2598 | 0.5346 | 0.0005 | 0.612 |
| 87 | 9.27 | 0.0853 | 0.2791 | 0.5870 | 0.0061 | 0.558 |
| 88 | 9.51 | 0.1005 | 0.3386 | 0.7179 | 0.0047 | 0.464 |
| 89 | 9.56 | 0.1102 | 0.3329 | 0.6877 | 0.0006 | 0.477 |
| 90 | 9.72 | 0.1057 | 0.3128 | 0.6408 | 0.0023 | 0.505 |
| 91 | 10.16 | 0.1392 | 0.4135 | 0.8491 | 0.0005 | 0.384 |
| 92 | 10.17 | 0.1268 | 0.4073 | 0.8514 | 0.0001 | 0.391 |
| 93 | 10.65 | 0.1587 | 0.4634 | 0.9455 | 0.0003 | 0.343 |
| 94 | 10.76 | 0.1071 | 0.3488 | 0.7215 | 0.0025 | 0.453 |
| 95 | 11.09 | 0.1719 | 0.5125 | 1.0521 | 0.0000 | 0.311 |
| 96 | 12.53 | 0.1281 | 0.4010 | 0.8626 | 0.0011 | 0.396 |
| 97 | 12.74 | 0.1322 | 0.3425 | 0.6835 | 0.0025 | 0.461 |
| 98 | 13.06 | 0.1636 | 0.4299 | 0.8649 | 0.0026 | 0.368 |
| 99 | 13.18 | 0.1151 | 0.3181 | 0.6574 | 0.0004 | 0.500 |
| 100 | 13.33 | 0.2116 | 0.5199 | 1.0387 | 0.0077 | 0.302 |
| 101 | 13.54 | 0.2437 | 0.5552 | 1.0844 | 0.0008 | 0.286 |
| 102 | 13.59 | 0.1517 | 0.3824 | 0.7646 | 0.0093 | 0.406 |
| 103 | 13.66 | 0.1723 | 0.4087 | 0.8068 | 0.0001 | 0.389 |
| 104 | 13.84 | 0.2567 | 0.5857 | 1.1458 | 0.0010 | 0.271 |
| 105 | 14.06 | 0.2038 | 0.4345 | 0.8421 | 0.0014 | 0.365 |
| 106 | 14.09 | 0.1222 | 0.2965 | 0.5901 | 0.0010 | 0.535 |
| 107 | 14.40 | 0.2694 | 0.5898 | 1.1610 | 0.0037 | 0.268 |
| 108 | 14.44 | 0.1417 | 0.3233 | 0.6334 | 0.0023 | 0.489 |
| 109 | 14.55 | 0.2889 | 0.6185 | 1.1980 | 0.0027 | 0.256 |
| 110 | 14.67 | 0.1546 | 0.3446 | 0.6744 | 0.0052 | 0.455 |
| 111 | 14.98 | 0.3033 | 0.6477 | 1.2610 | 0.0021 | 0.245 |
| 112 | 15.02 | 0.1669 | 0.3626 | 0.7059 | 0.0083 | 0.429 |
| 113 | 15.44 | 0.1831 | 0.4647 | 0.9585 | 0.0025 | 0.341 |
| 114 | 15.62 | 0.1907 | 0.4161 | 0.8090 | 0.0026 | 0.380 |
| 115 | 15.68 | 0.2554 | 0.5361 | 1.0336 | 0.0039 | 0.295 |
| 116 | 15.79 | 0.2285 | 0.4678 | 0.8945 | 0.0056 | 0.336 |
| 117 | 16.02 | 0.2114 | 0.4656 | 0.9076 | 0.0271 | 0.323 |
| 118 | 16.87 | 0.1088 | 0.2481 | 0.5152 | 0.0000 | 0.642 |
| 119 | 17.16 | 0.2390 | 0.4319 | 0.8011 | 0.0000 | 0.368 |
| 120 | 18.11 | 0.2186 | 0.4031 | 0.7562 | 0.0049 | 0.390 |
| 121 | 21.54 | 0.0829 | 0.1514 | 0.2795 | 0.0124 | 0.972 |
| 122 | 21.72 | 0.1391 | 0.2322 | 0.4193 | 0.0000 | 0.685 |
| 123 | 21.90 | 0.1421 | 0.2350 | 0.4233 | 0.0689 | 0.524 |
| 124 | 21.96 | 0.1127 | 0.2055 | 0.3806 | 0.0160 | 0.719 |
| 125 | 22.41 | 0.2296 | 0.3671 | 0.6562 | 0.0115 | 0.420 |
| 126 | 23.08 | 0.1024 | 0.1683 | 0.3004 | 0.0028 | 0.930 |
| 127 | 23.49 | 0.2318 | 0.3323 | 0.5685 | 0.1302 | 0.344 |
| 128 | 23.50 | 0.1629 | 0.2502 | 0.4367 | 0.0436 | 0.542 |
| 129 | 23.71 | 0.2521 | 0.3646 | 0.6242 | 0.0198 | 0.414 |
| 130 | 24.32 | 0.0991 | 0.1418 | 0.2415 | 0.0000 | 1.12 |
| 131 | 24.44 | 0.0855 | 0.1247 | 0.2134 | 0.0000 | 1.28 |
| 132 | 24.57 | 0.0937 | 0.1418 | 0.2449 | 0.1004 | 0.657 |
| 133 | 24.60 | 0.1013 | 0.1440 | 0.2442 | 0.0213 | 0.963 |
| 134 | 24.71 | 0.1911 | 0.2953 | 0.5126 | 0.0411 | 0.473 |
| 135 | 24.80 | 0.1039 | 0.1499 | 0.2555 | 0.1337 | 0.561 |
| 136 | 24.90 | 0.1539 | 0.2075 | 0.3457 | 0.1066 | 0.507 |
| 137 | 24.93 | 0.1114 | 0.1580 | 0.2674 | 0.0047 | 0.978 |
| 138 | 25.10 | 0.1179 | 0.1671 | 0.2827 | 0.0004 | 0.950 |
| 139 | 25.20 | 0.1221 | 0.1705 | 0.2870 | 0.0057 | 0.904 |
| 140 | 25.52 | 0.1617 | 0.2263 | 0.3810 | 0.0215 | 0.642 |
| 141 | 28.16 | 0.0540 | 0.1005 | 0.1854 | 0.0596 | 0.994 |
| 142 | 29.72 | 0.1513 | 0.1994 | 0.3228 | 0.0438 | 0.655 |
| 143 | 30.04 | 0.1686 | 0.2316 | 0.3817 | 0.0000 | 0.687 |
| 144 | 31.25 | 0.1933 | 0.2450 | 0.3873 | 0.0000 | 0.650 |

Over the whole mesh at 300 K, with the branches numbered by frequency and the means weighted by heat capacity:

| Branch | Mean THz | Heat capacity (kJ/(m³ K)) | Mean speed (km/s) | Mean width (THz) | Particle conductivity (mW/(m K)) |
| --- | --- | --- | --- | --- | --- |
| 1 | 0.97 | 24.0 | 1.559 | 0.0440 | 131.3 |
| 2 | 1.15 | 23.9 | 1.552 | 0.0320 | 189.8 |
| 3 | 1.41 | 23.9 | 1.095 | 0.0461 | 118.5 |
| 4 | 1.54 | 24.1 | 0.845 | 0.0523 | 29.5 |
| 5 | 1.64 | 24.1 | 0.740 | 0.0533 | 40.2 |
| 6 | 1.74 | 24.1 | 0.635 | 0.0527 | 13.8 |
| 7 | 1.81 | 24.1 | 0.412 | 0.0489 | 6.6 |
| 8 | 1.87 | 24.1 | 0.418 | 0.0489 | 8.0 |
| 9 | 1.94 | 24.1 | 0.306 | 0.0512 | 3.5 |
| 10 | 2.00 | 24.1 | 0.306 | 0.0518 | 3.8 |
| 11 | 2.06 | 24.0 | 0.242 | 0.0492 | 2.1 |
| 12 | 2.11 | 24.0 | 0.291 | 0.0529 | 2.4 |
| 13 | 2.18 | 24.0 | 0.237 | 0.0556 | 1.7 |
| 14 | 2.23 | 24.0 | 0.290 | 0.0580 | 3.7 |
| 15 | 2.27 | 24.0 | 0.266 | 0.0595 | 4.4 |
| 16 | 2.33 | 24.0 | 0.284 | 0.0624 | 2.4 |
| 17 | 2.37 | 24.0 | 0.236 | 0.0660 | 1.5 |
| 18 | 2.42 | 24.0 | 0.274 | 0.0615 | 2.0 |
| 19 | 2.47 | 23.9 | 0.255 | 0.0628 | 1.7 |
| 20 | 2.51 | 23.9 | 0.282 | 0.0636 | 2.1 |
| 21 | 2.55 | 23.9 | 0.266 | 0.0664 | 1.9 |
| 22 | 2.59 | 23.9 | 0.253 | 0.0699 | 1.6 |
| 23 | 2.63 | 23.9 | 0.250 | 0.0676 | 1.8 |
| 24 | 2.67 | 23.9 | 0.182 | 0.0743 | 0.8 |
| 25 | 2.71 | 23.9 | 0.166 | 0.0738 | 0.7 |
| 26 | 2.75 | 23.9 | 0.200 | 0.0648 | 1.0 |
| 27 | 2.81 | 23.9 | 0.232 | 0.0661 | 1.4 |
| 28 | 2.85 | 23.8 | 0.288 | 0.0667 | 2.1 |
| 29 | 2.91 | 23.8 | 0.220 | 0.0655 | 1.3 |
| 30 | 2.96 | 23.8 | 0.260 | 0.0669 | 1.7 |
| 31 | 3.02 | 23.8 | 0.254 | 0.0667 | 1.6 |
| 32 | 3.08 | 23.8 | 0.225 | 0.0610 | 1.7 |
| 33 | 3.11 | 23.8 | 0.215 | 0.0631 | 1.2 |
| 34 | 3.16 | 23.8 | 0.276 | 0.0646 | 2.0 |
| 35 | 3.19 | 23.7 | 0.204 | 0.0695 | 1.1 |
| 36 | 3.24 | 23.7 | 0.245 | 0.0678 | 1.4 |
| 37 | 3.29 | 23.7 | 0.259 | 0.0741 | 1.6 |
| 38 | 3.34 | 23.7 | 0.257 | 0.0727 | 1.5 |
| 39 | 3.40 | 23.7 | 0.305 | 0.0737 | 2.1 |
| 40 | 3.45 | 23.7 | 0.351 | 0.0778 | 2.3 |
| 41 | 3.53 | 23.6 | 0.312 | 0.0785 | 2.1 |
| 42 | 3.59 | 23.6 | 0.291 | 0.0837 | 1.7 |
| 43 | 3.65 | 23.6 | 0.327 | 0.0924 | 1.9 |
| 44 | 3.70 | 23.6 | 0.364 | 0.1006 | 2.5 |
| 45 | 3.76 | 23.5 | 0.320 | 0.1017 | 1.6 |
| 46 | 3.82 | 23.5 | 0.317 | 0.1015 | 1.7 |
| 47 | 3.87 | 23.5 | 0.315 | 0.1032 | 1.5 |
| 48 | 3.93 | 23.5 | 0.288 | 0.1065 | 1.3 |
| 49 | 4.00 | 23.5 | 0.281 | 0.1147 | 1.1 |
| 50 | 4.06 | 23.4 | 0.257 | 0.1266 | 1.0 |
| 51 | 4.13 | 23.4 | 0.329 | 0.1355 | 1.4 |
| 52 | 4.20 | 23.4 | 0.362 | 0.1538 | 1.4 |
| 53 | 4.27 | 23.3 | 0.359 | 0.1668 | 1.2 |
| 54 | 4.34 | 23.3 | 0.424 | 0.1758 | 1.7 |
| 55 | 4.42 | 23.3 | 0.397 | 0.1966 | 1.4 |
| 56 | 4.52 | 23.2 | 0.469 | 0.2099 | 1.6 |
| 57 | 4.59 | 23.2 | 0.459 | 0.2175 | 1.5 |
| 58 | 4.69 | 23.2 | 0.404 | 0.2411 | 1.2 |
| 59 | 4.80 | 23.1 | 0.418 | 0.2420 | 1.2 |
| 60 | 4.87 | 23.1 | 0.451 | 0.2476 | 1.4 |
| 61 | 5.01 | 23.0 | 0.456 | 0.2856 | 1.1 |
| 62 | 5.13 | 22.9 | 0.480 | 0.3006 | 1.2 |
| 63 | 5.26 | 22.9 | 0.441 | 0.3161 | 0.9 |
| 64 | 5.37 | 22.8 | 0.448 | 0.3374 | 1.0 |
| 65 | 5.57 | 22.7 | 0.637 | 0.3544 | 1.8 |
| 66 | 5.77 | 22.6 | 0.600 | 0.3323 | 1.6 |
| 67 | 5.94 | 22.5 | 0.664 | 0.3467 | 2.0 |
| 68 | 6.30 | 22.3 | 0.469 | 0.3700 | 0.9 |
| 69 | 6.42 | 22.2 | 0.339 | 0.3704 | 0.5 |
| 70 | 6.54 | 22.2 | 0.468 | 0.3563 | 1.0 |
| 71 | 6.71 | 22.1 | 0.460 | 0.3532 | 0.9 |
| 72 | 6.82 | 22.0 | 0.556 | 0.3556 | 1.2 |
| 73 | 6.95 | 21.9 | 0.496 | 0.3605 | 1.2 |
| 74 | 7.10 | 21.8 | 0.434 | 0.3385 | 0.9 |
| 75 | 7.26 | 21.7 | 0.521 | 0.3181 | 1.4 |
| 76 | 7.44 | 21.6 | 0.346 | 0.3352 | 0.5 |
| 77 | 7.58 | 21.5 | 0.432 | 0.3334 | 0.9 |
| 78 | 7.74 | 21.4 | 0.422 | 0.3355 | 0.9 |
| 79 | 7.88 | 21.3 | 0.341 | 0.3702 | 0.5 |
| 80 | 8.02 | 21.2 | 0.407 | 0.3610 | 0.6 |
| 81 | 8.13 | 21.1 | 0.382 | 0.3598 | 0.5 |
| 82 | 8.26 | 21.0 | 0.342 | 0.3745 | 0.4 |
| 83 | 8.39 | 20.9 | 0.330 | 0.3979 | 0.4 |
| 84 | 8.83 | 20.6 | 0.289 | 0.3557 | 0.4 |
| 85 | 9.00 | 20.5 | 0.382 | 0.3560 | 0.6 |
| 86 | 9.13 | 20.4 | 0.230 | 0.3000 | 0.3 |
| 87 | 9.26 | 20.3 | 0.201 | 0.3457 | 0.2 |
| 88 | 9.53 | 20.1 | 0.248 | 0.3276 | 0.3 |
| 89 | 9.70 | 19.9 | 0.408 | 0.3576 | 0.7 |
| 90 | 9.86 | 19.8 | 0.368 | 0.3905 | 0.5 |
| 91 | 10.08 | 19.6 | 0.320 | 0.3493 | 0.4 |
| 92 | 10.30 | 19.4 | 0.271 | 0.4130 | 0.2 |
| 93 | 10.49 | 19.3 | 0.363 | 0.4134 | 0.4 |
| 94 | 10.70 | 19.1 | 0.251 | 0.3779 | 0.2 |
| 95 | 10.90 | 18.9 | 0.413 | 0.4264 | 0.5 |
| 96 | 12.41 | 17.6 | 0.353 | 0.4485 | 0.3 |
| 97 | 12.72 | 17.4 | 0.364 | 0.5124 | 0.3 |
| 98 | 12.88 | 17.2 | 0.426 | 0.4254 | 0.5 |
| 99 | 13.02 | 17.1 | 0.362 | 0.4177 | 0.4 |
| 100 | 13.29 | 16.9 | 0.491 | 0.4560 | 0.6 |
| 101 | 13.46 | 16.7 | 0.389 | 0.4435 | 0.4 |
| 102 | 13.58 | 16.6 | 0.246 | 0.4259 | 0.2 |
| 103 | 13.78 | 16.4 | 0.317 | 0.4715 | 0.3 |
| 104 | 13.99 | 16.2 | 0.441 | 0.5034 | 0.5 |
| 105 | 14.18 | 16.1 | 0.365 | 0.4881 | 0.3 |
| 106 | 14.32 | 15.9 | 0.508 | 0.4573 | 0.6 |
| 107 | 14.48 | 15.8 | 0.484 | 0.5144 | 0.5 |
| 108 | 14.61 | 15.7 | 0.410 | 0.4565 | 0.4 |
| 109 | 14.73 | 15.6 | 0.500 | 0.4876 | 0.5 |
| 110 | 14.83 | 15.5 | 0.433 | 0.4851 | 0.4 |
| 111 | 15.04 | 15.3 | 0.262 | 0.5734 | 0.1 |
| 112 | 15.20 | 15.2 | 0.394 | 0.5119 | 0.3 |
| 113 | 15.33 | 15.0 | 0.365 | 0.4977 | 0.3 |
| 114 | 15.48 | 14.9 | 0.373 | 0.4844 | 0.3 |
| 115 | 15.67 | 14.7 | 0.453 | 0.4897 | 0.5 |
| 116 | 15.83 | 14.6 | 0.429 | 0.4753 | 0.5 |
| 117 | 16.02 | 14.4 | 0.251 | 0.4755 | 0.1 |
| 118 | 16.93 | 13.6 | 0.117 | 0.2458 | 0.1 |
| 119 | 17.21 | 13.4 | 0.103 | 0.4795 | 0.0 |
| 120 | 18.20 | 12.5 | 0.350 | 0.4593 | 0.3 |
| 121 | 21.50 | 9.8 | 0.130 | 0.2643 | 0.0 |
| 122 | 21.79 | 9.6 | 0.152 | 0.2828 | 0.1 |
| 123 | 21.92 | 9.5 | 0.101 | 0.2994 | 0.0 |
| 124 | 22.04 | 9.4 | 0.306 | 0.2340 | 0.3 |
| 125 | 22.51 | 9.1 | 0.616 | 0.2543 | 0.9 |
| 126 | 23.16 | 8.6 | 0.257 | 0.1992 | 0.2 |
| 127 | 23.49 | 8.4 | 0.171 | 0.3228 | 0.1 |
| 128 | 23.64 | 8.3 | 0.214 | 0.3183 | 0.1 |
| 129 | 23.81 | 8.2 | 0.500 | 0.3020 | 0.8 |
| 130 | 24.37 | 7.8 | 0.108 | 0.2092 | 0.0 |
| 131 | 24.48 | 7.7 | 0.119 | 0.2135 | 0.0 |
| 132 | 24.57 | 7.7 | 0.115 | 0.2714 | 0.0 |
| 133 | 24.63 | 7.6 | 0.144 | 0.2091 | 0.1 |
| 134 | 24.72 | 7.6 | 0.113 | 0.2576 | 0.0 |
| 135 | 24.80 | 7.5 | 0.116 | 0.2705 | 0.0 |
| 136 | 24.88 | 7.5 | 0.204 | 0.2578 | 0.1 |
| 137 | 24.99 | 7.4 | 0.275 | 0.2126 | 0.2 |
| 138 | 25.14 | 7.3 | 0.170 | 0.2003 | 0.1 |
| 139 | 25.33 | 7.2 | 0.508 | 0.1895 | 0.7 |
| 140 | 25.59 | 7.0 | 0.385 | 0.1846 | 0.6 |
| 141 | 28.17 | 5.6 | 0.031 | 0.9168 | 0.0 |
| 142 | 29.78 | 4.8 | 0.422 | 0.3190 | 0.3 |
| 143 | 30.13 | 4.6 | 0.212 | 0.2451 | 0.1 |
| 144 | 31.34 | 4.1 | 0.242 | 0.1690 | 0.1 |

The heat capacity comes to 2.74 MJ/(m³ K), and the last column to 0.670 W/(m K). The mean mode moves at 0.38 km/s and has a width of 0.23 THz, against a mean spacing between branches of 31.45/144 = 0.22 THz. Weighted by the particle conductivity, the median speed is 1.84 km/s, the median lifetime 6.5 ps and the median mean free path 11 nm.

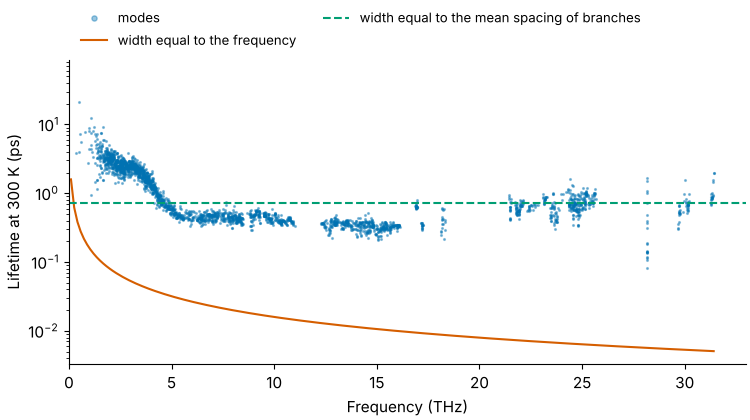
The lifetimes at 300 K of 2,500 modes of S73, picked at random from the mesh's distinct wave vectors. Modes below the dashed line overlap their neighbours, as do some above it where branches crowd. Below the solid line a mode would hardly oscillate, and none of those drawn lies there.

#### The conductivity

Conductivities are in W/(m K). x, y and z are the Cartesian axes in which the conventional cell's unit vectors are a = (1.000, 0.017, −0.011), b = (−0.323, 0.946, −0.004), c = (−0.259, −0.375, 0.890).

| T (K) | xx | yy | zz | yz | xz | xy | Mean as particles | Mean between branches | Mean in total | Width ÷ frequency, capped at 100%, mean by heat capacity |
| --- | --- | --- | --- | --- | --- | --- | --- | --- | --- | --- |
| 50 | 5.271 | 4.891 | 6.983 | 0.479 | 0.343 | −0.521 | 5.636 | 0.079 | 5.715 | 0.3% |
| 100 | 2.238 | 2.086 | 3.038 | 0.259 | 0.185 | −0.206 | 2.213 | 0.241 | 2.454 | 1.0% |
| 150 | 1.585 | 1.480 | 2.170 | 0.207 | 0.148 | −0.142 | 1.389 | 0.356 | 1.745 | 1.6% |
| 200 | 1.317 | 1.231 | 1.813 | 0.186 | 0.133 | −0.117 | 1.019 | 0.435 | 1.454 | 2.2% |
| 300 | 1.090 | 1.017 | 1.505 | 0.168 | 0.120 | −0.099 | 0.670 | 0.534 | 1.204 | 3.3% |
| 400 | 0.989 | 0.922 | 1.366 | 0.159 | 0.113 | −0.091 | 0.502 | 0.590 | 1.092 | 4.3% |
| 500 | 0.933 | 0.868 | 1.285 | 0.152 | 0.108 | −0.088 | 0.402 | 0.626 | 1.028 | 5.3% |
| 600 | 0.896 | 0.833 | 1.231 | 0.147 | 0.105 | −0.086 | 0.335 | 0.651 | 0.987 | 6.3% |
| 750 | 0.861 | 0.800 | 1.176 | 0.141 | 0.100 | −0.083 | 0.269 | 0.677 | 0.946 | 7.8% |
| 900 | 0.839 | 0.779 | 1.138 | 0.136 | 0.097 | −0.082 | 0.224 | 0.694 | 0.918 | 9.3% |

At 300 K the principal values are 0.880, 1.16 and 1.57, and the terms between branches give 44% of the mean. From 300 to 600 K the mean goes as T to the power −0.29, where particles with a classical heat capacity would give −1. The value at 50 K hangs on few modes, and is the least sure.

With the heat capacity C, the mean conductivity gives the diffusivity κ/C, which sets how fast a change of temperature spreads, and the effusivity √(κC), which sets how much heat a surface takes up.

| T (K) | κ (W/(m K)) | C (MJ/(m³ K)) | Diffusivity (mm²/s) | Effusivity (W √s/(m² K)) |
| --- | --- | --- | --- | --- |
| 100 | 2.45 | 1.55 | 1.58 | 1950 |
| 300 | 1.20 | 2.74 | 0.439 | 1820 |
| 600 | 0.987 | 3.23 | 0.305 | 1790 |

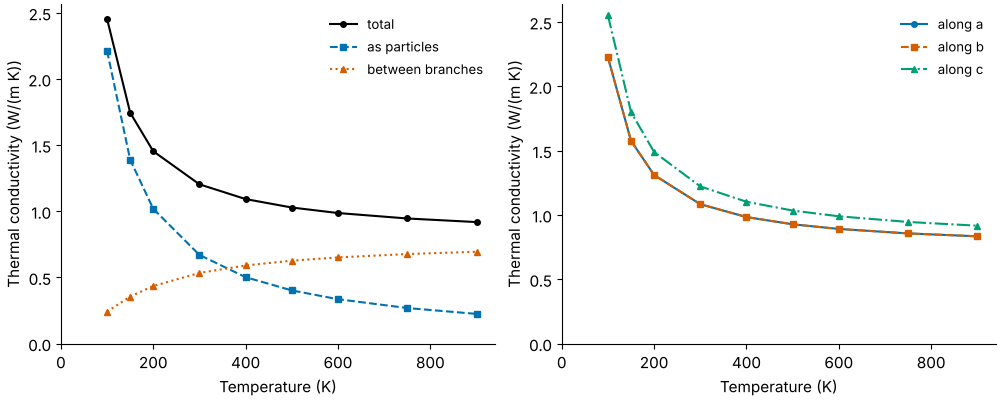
The lattice's thermal conductivity of S73, from the first run (on a mesh, with Lorentzian lines), as the mean over directions with its two parts (left), and in total along the conventional cell's axes (right).

#### Which phonons carry it

| Frequency (THz) | Particle conductivity at 300 K (mW/(m K)) |
| --- | --- |
| 0.00 to 1.57 | 463.8 |
| 1.57 to 3.14 | 124.5 |
| 3.14 to 4.71 | 38.7 |
| 4.71 to 6.28 | 12.8 |
| 6.28 to 7.85 | 9.8 |
| 7.85 to 9.43 | 3.8 |
| 9.43 to 11.00 | 3.1 |
| 11.00 to 12.57 | 0.3 |
| 12.57 to 14.14 | 3.2 |
| 14.14 to 15.71 | 4.0 |
| 15.71 to 17.28 | 0.7 |
| 17.28 to 18.85 | 0.3 |
| 18.85 to 20.42 | 0.0 |
| 20.42 to 21.99 | 0.1 |
| 21.99 to 23.56 | 1.4 |
| 23.56 to 25.13 | 1.4 |
| 25.13 to 26.71 | 1.3 |
| 26.71 to 28.28 | 0.0 |
| 28.28 to 29.85 | 0.1 |
| 29.85 to 31.42 | 0.4 |

| Mean free path up to (nm) | Share of the particle conductivity |
| --- | --- |
| 0.12 | 0.4% |
| 0.24 | 2.4% |
| 0.48 | 7.0% |
| 0.96 | 13.7% |
| 1.9 | 19.7% |
| 3.9 | 26.5% |
| 7.7 | 37.1% |
| 15 | 58.9% |
| 31 | 69.1% |

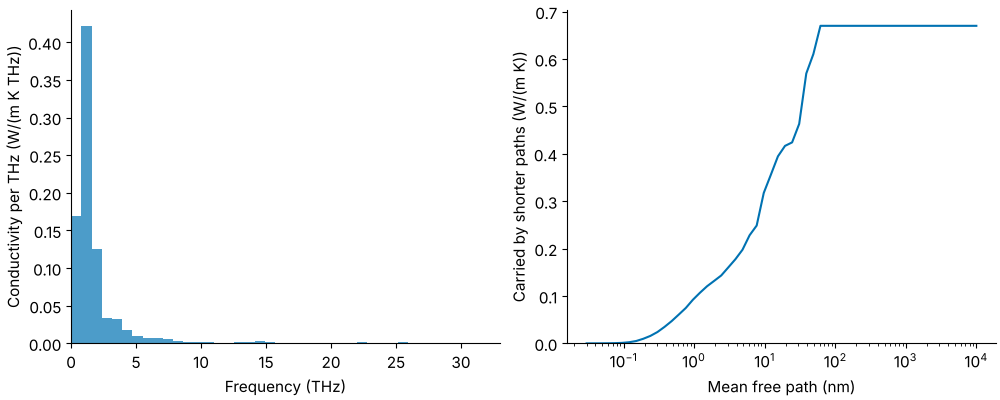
Which phonons of S73 carry the particle part of the conductivity at 300 K, by frequency (left) and accumulated over mean free path (right). Half of it comes from under 1.2 THz, and half from paths shorter than 11 nm.

Walls a distance L apart add a rate of about v/L to each mode. This is the mean conductivity with them, taking the terms between branches as unchanged, beside that of an isotopically pure crystal.

| T (K) | Large crystal | L = 10 nm | L = 30 nm | L = 100 nm | L = 1,000 nm | No isotopes |
| --- | --- | --- | --- | --- | --- | --- |
| 100 | 2.45 | 0.829 | 1.21 | 1.70 | 2.31 | 2.48 |
| 300 | 1.20 | 0.872 | 1.000 | 1.11 | 1.19 | 1.21 |
| 600 | 0.987 | 0.866 | 0.923 | 0.962 | 0.984 | 0.988 |

#### Convergence

At 300 K, as means over directions in W/(m K):

| Run | Wave vectors | Range of the constants (Å) | As particles | Between branches | Total |
| --- | --- | --- | --- | --- | --- |
| Main | 96 | 5.01 | 0.670 | 0.534 | 1.204 |
| Coarser mesh | 36 | 5.01 | 0.557 | 0.532 | 1.089 |
| Coarser mesh and shorter range | 36 | 4.10 | 0.531 | 0.536 | 1.067 |

The runs' differences give an error bar on the mean at 300 K. Where the finer mesh gives more, what a mesh misses is taken to go as its spacing.

| Source | Arithmetic | Change (W/(m K)) |
| --- | --- | --- |
| Mesh, carried on to an endless one | (1.204 − 1.089)/(∛(96/36) − 1) | 0.297 |
| Range of the constants | 1.067 − 1.089 | −0.022 |

The root of the sum of their squares is 0.298 W/(m K).

A finite mesh misses the longest sound waves, and relaxation times treat collisions that keep the crystal momentum as if they resisted the flow. Both tend to make the value too low, and leaving out four-phonon scattering and defects makes it too high.

### The polymorph's values

At 300 K the mean is 1.2 ± 0.3 W/(m K). That bar is the mean's alone, and covers the mesh and the range of the third-order constants, but those constants weren't tested against DFT for S73. It doesn't cover the harmonic supercell's size, four-phonon scattering, the shift of frequencies with temperature or defects, which may matter more.

At 300 K S73 conducts 1.08, 1.08 and 1.22 W/(m K) along its conventional axes a, b and c. Half of its particle part comes from mean free paths under 11 nm, and grains of 30 nm would bring the mean down to 1.000 W/(m K).

In S73 40% of the rms force at 600 K isn't harmonic, so its values at that temperature and above are rough. No separate long-range electric term is added to the phonons, so the splitting of longitudinal from transverse optical modes is missing at Γ and rough near it. The values are for a perfect crystal, and assume that the phase survives at each temperature.



## Powder patterns and thermal motion of polymorph S73

DFT here is VASP in r²SCAN+rVV10.

The phonons here are calculated in the learned interatomic potential that was used for the structure search.

A powder pattern is how a laboratory would recognise the phase. The lines' places follow from the cell by Bragg's law, λ = 2d sin θ, and their strengths from the structure factor F = Σ f·exp(−2π² g·U·g)·exp(2πi g·r), summed over the atoms. Here g is the reciprocal vector of length 1/d, r an atom's place, U its tensor of mean square displacements, and f its scattering strength. For X-rays f starts at the atomic number and falls with sin θ/λ, and for neutrons it's a fixed length, which doesn't grow with the atomic number. Both come from standard tables for neutral, natural atoms. The wavelength is set to λ = 1.5406 Å (copper Kα₁) throughout.

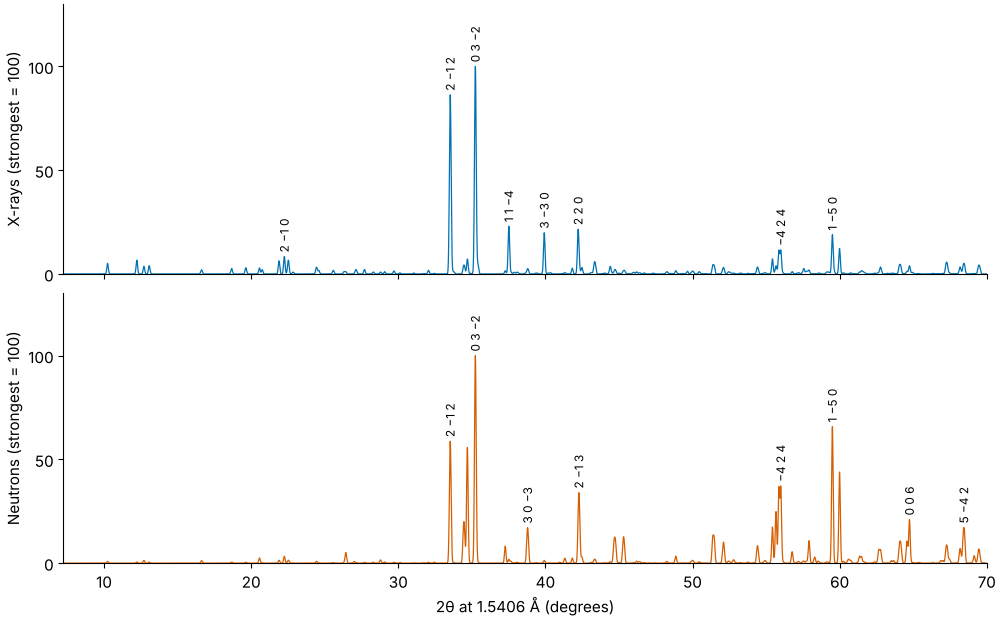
The calculated powder pattern of S73, for X-rays (top) and neutrons (bottom). Lines are given a full width of 0.12°, and some strong peaks are labelled, in the conventional cell of S73, by the reflection that adds the most at their top.

### Polymorph S73

DFT's static cell, in P1, has a = 8.217, b = 8.225 and c = 9.579 Å, with α = 104.6°, β = 104.4° and γ = 109.8°. The thermal strain comes from the learned potential's phonons in twelve strained cells. To first order it is the elastic compliance times Σ E·γ/V, where E is a mode's energy with its zero-point part, γ its Grüneisen tensor and V the volume. At 300 K that gives 0.67%, 0.67% and 0.32% along a, b and c. The cell then has a = 8.272, b = 8.280 and c = 9.608 Å, with α = 104.7°, β = 104.5° and γ = 109.8°, which is 1.5% larger in volume. The fractional coordinates are left as DFT's.

#### Thermal motion

An atom of mass m has U = Σ E·e·e*/(m·ω²), averaged over the mesh's wave vectors and summed over the branches, where E is a mode's energy with its zero-point part and e the atom's part of its eigenvector. These come from the learned potential's harmonic phonons, on a mesh of 8×8×6. A finite mesh misses a little of the longest waves' motion. At 300 K the distinct sites have the following, in Å², with B = 8π²U for the mean.

| Element and Wyckoff letter | x | y | z | Least U | Middle | Greatest | Mean U | B |
| --- | --- | --- | --- | --- | --- | --- | --- | --- |
| O a | 0.4331 | 0.2805 | 0.0101 | 0.0087 | 0.0103 | 0.0180 | 0.0123 | 0.97 |
| O a | 0.3699 | 0.8921 | 0.9879 | 0.0086 | 0.0121 | 0.0196 | 0.0134 | 1.06 |
| O a | 0.2203 | 0.0555 | 0.4682 | 0.0093 | 0.0125 | 0.0205 | 0.0141 | 1.11 |
| O a | 0.2693 | 0.4373 | 0.5286 | 0.0093 | 0.0117 | 0.0198 | 0.0136 | 1.07 |
| O a | 0.4806 | 0.3296 | 0.3240 | 0.0084 | 0.0105 | 0.0162 | 0.0117 | 0.92 |
| O a | 0.5224 | 0.6522 | 0.1654 | 0.0069 | 0.0108 | 0.0153 | 0.0110 | 0.87 |
| O a | 0.3273 | 0.8615 | 0.6647 | 0.0082 | 0.0106 | 0.0161 | 0.0116 | 0.92 |
| O a | 0.0357 | 0.8185 | 0.8538 | 0.0071 | 0.0115 | 0.0161 | 0.0115 | 0.91 |
| O a | 0.7716 | 0.9490 | 0.0191 | 0.0088 | 0.0107 | 0.0215 | 0.0136 | 1.08 |
| O a | 0.7247 | 0.5702 | 0.9920 | 0.0086 | 0.0103 | 0.0181 | 0.0123 | 0.97 |
| O a | 0.5671 | 0.7359 | 0.4729 | 0.0094 | 0.0117 | 0.0197 | 0.0136 | 1.07 |
| O a | 0.6138 | 0.1109 | 0.5197 | 0.0090 | 0.0113 | 0.0169 | 0.0124 | 0.98 |
| O a | 0.8098 | 0.0201 | 0.3375 | 0.0072 | 0.0111 | 0.0159 | 0.0114 | 0.90 |
| O a | 0.8615 | 0.3223 | 0.1619 | 0.0075 | 0.0106 | 0.0151 | 0.0111 | 0.87 |
| O a | 0.6746 | 0.5245 | 0.6770 | 0.0084 | 0.0106 | 0.0161 | 0.0117 | 0.92 |
| O a | 0.3537 | 0.4829 | 0.8366 | 0.0068 | 0.0109 | 0.0153 | 0.0110 | 0.87 |
| O a | 0.1119 | 0.6336 | 0.0140 | 0.0087 | 0.0121 | 0.0195 | 0.0134 | 1.06 |
| O a | 0.0547 | 0.2284 | 0.9806 | 0.0087 | 0.0107 | 0.0216 | 0.0137 | 1.08 |
| O a | 0.8958 | 0.3912 | 0.4820 | 0.0091 | 0.0113 | 0.0168 | 0.0124 | 0.98 |
| O a | 0.9488 | 0.7838 | 0.5343 | 0.0092 | 0.0125 | 0.0207 | 0.0141 | 1.12 |
| O a | 0.1433 | 0.6768 | 0.3378 | 0.0082 | 0.0105 | 0.0161 | 0.0116 | 0.92 |
| O a | 0.1850 | 0.9679 | 0.1486 | 0.0072 | 0.0114 | 0.0161 | 0.0115 | 0.91 |
| O a | 0.9845 | 0.1940 | 0.6635 | 0.0071 | 0.0112 | 0.0158 | 0.0114 | 0.90 |
| O a | 0.6822 | 0.1442 | 0.8392 | 0.0075 | 0.0107 | 0.0151 | 0.0111 | 0.87 |
| P a | 0.1765 | 0.8269 | 0.0010 | 0.0063 | 0.0082 | 0.0093 | 0.0079 | 0.63 |
| V a | 0.1566 | 0.8480 | 0.5012 | 0.0069 | 0.0084 | 0.0091 | 0.0081 | 0.64 |
| Cu a | 0.4066 | 0.0362 | 0.3328 | 0.0082 | 0.0154 | 0.0174 | 0.0137 | 1.08 |
| Cu a | 0.3686 | 0.0765 | 0.8270 | 0.0084 | 0.0137 | 0.0170 | 0.0130 | 1.03 |
| Cu a | 0.5833 | 0.9547 | 0.1640 | 0.0081 | 0.0136 | 0.0163 | 0.0127 | 1.00 |
| Cu a | 0.9687 | 0.5971 | 0.6695 | 0.0083 | 0.0154 | 0.0174 | 0.0137 | 1.08 |
| Cu a | 0.0081 | 0.0020 | 0.2555 | 0.0099 | 0.0186 | 0.0268 | 0.0184 | 1.45 |
| Cu a | 0.9987 | 0.9939 | 0.7448 | 0.0099 | 0.0186 | 0.0269 | 0.0185 | 1.46 |
| Cu a | 0.7547 | 0.7275 | 0.3473 | 0.0087 | 0.0141 | 0.0187 | 0.0138 | 1.09 |
| Cu a | 0.7166 | 0.7464 | 0.8366 | 0.0088 | 0.0138 | 0.0160 | 0.0129 | 1.02 |
| Cu a | 0.9284 | 0.6347 | 0.1753 | 0.0083 | 0.0137 | 0.0170 | 0.0130 | 1.03 |
| Cu a | 0.2785 | 0.2504 | 0.6552 | 0.0087 | 0.0141 | 0.0186 | 0.0138 | 1.09 |
| Cu a | 0.3276 | 0.6592 | 0.2520 | 0.0096 | 0.0186 | 0.0263 | 0.0181 | 1.43 |
| Cu a | 0.3446 | 0.6771 | 0.7499 | 0.0096 | 0.0186 | 0.0263 | 0.0182 | 1.43 |
| Cu a | 0.0857 | 0.3875 | 0.3399 | 0.0083 | 0.0148 | 0.0178 | 0.0136 | 1.08 |
| Cu a | 0.0505 | 0.4204 | 0.8375 | 0.0082 | 0.0135 | 0.0163 | 0.0127 | 1.00 |
| Cu a | 0.2581 | 0.2868 | 0.1642 | 0.0087 | 0.0138 | 0.0161 | 0.0129 | 1.02 |
| Cu a | 0.6167 | 0.9197 | 0.6615 | 0.0084 | 0.0148 | 0.0178 | 0.0136 | 1.08 |
| Cu a | 0.6644 | 0.3205 | 0.2383 | 0.0097 | 0.0162 | 0.0247 | 0.0169 | 1.33 |
| Cu a | 0.6849 | 0.3412 | 0.7629 | 0.0097 | 0.0162 | 0.0247 | 0.0169 | 1.33 |
| As a | 0.8244 | 0.1809 | 0.5009 | 0.0059 | 0.0083 | 0.0094 | 0.0079 | 0.62 |
| As a | 0.5090 | 0.4960 | 0.0010 | 0.0057 | 0.0076 | 0.0083 | 0.0072 | 0.57 |
| As a | 0.8444 | 0.1591 | 0.0001 | 0.0068 | 0.0078 | 0.0082 | 0.0076 | 0.60 |
| Ta a | 0.4958 | 0.5092 | 0.5004 | 0.0065 | 0.0088 | 0.0094 | 0.0082 | 0.65 |

| T (K) | Mean U of O | Mean U of P | Mean U of V | Mean U of Cu | Mean U of As | Mean U of Ta |
| --- | --- | --- | --- | --- | --- | --- |
| 0 | 0.0037 | 0.0018 | 0.0017 | 0.0026 | 0.0014 | 0.0011 |
| 100 | 0.0055 | 0.0033 | 0.0032 | 0.0055 | 0.0029 | 0.0029 |
| 200 | 0.0088 | 0.0055 | 0.0056 | 0.0100 | 0.0052 | 0.0055 |
| 300 | 0.0123 | 0.0079 | 0.0081 | 0.0148 | 0.0075 | 0.0082 |
| 400 | 0.0160 | 0.0104 | 0.0107 | 0.0196 | 0.0100 | 0.0109 |
| 600 | 0.0235 | 0.0153 | 0.0159 | 0.0293 | 0.0148 | 0.0164 |
| 900 | 0.0349 | 0.0228 | 0.0238 | 0.0438 | 0.0222 | 0.0245 |

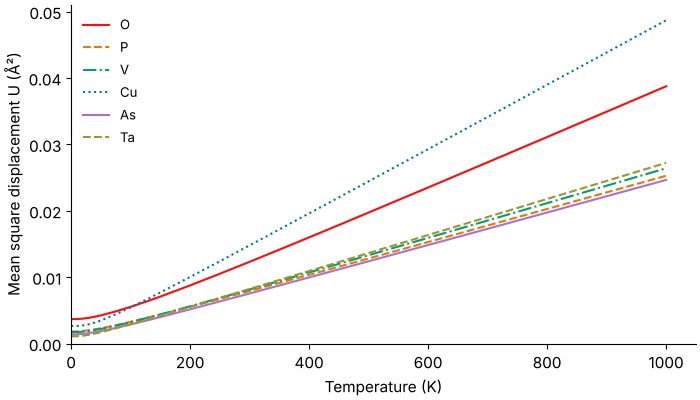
The harmonic mean square displacement along one direction in S73, averaged over directions and over each element's atoms. What remains at 0 K is zero-point motion.

#### The strongest X-ray line, worked through

For 0 3 −2, d = 2.5466 Å, so 2θ = 35.21° and sin θ/λ = 0.1963 per Å. Each element's sum is over its atoms in the calculated cell of 48, and holds their phases and thermal factors.

| Element | f (electrons) | Sum, real part | Imaginary part |
| --- | --- | --- | --- |
| O | 5.68 | −2.876 | 0.558 |
| P | 10.41 | −0.964 | 0.130 |
| V | 17.12 | −0.940 | −0.251 |
| Cu | 23.66 | −16.420 | −0.386 |
| As | 26.36 | −2.878 | −0.022 |
| Ta | 61.89 | −0.959 | −0.163 |

Adding f times each sum gives |F| = 566.6 electrons. The line's strength is |F|² times the number of equivalent reflections, 2, times the Lorentz and polarisation factor (1 + cos²2θ)/(sin²θ·cos θ) = 19.1. Neutrons have the same form without the factor 1 + cos²2θ.

#### Lines

From 2θ = 3.1° to 70°, 149 distinct reflections reach 1% of the strongest for X-rays or for neutrons. Reflections that overlap are listed apart.

| h k l | d (Å) | 2θ (°) | Equivalents | X-ray F (electrons) | X-ray strength (strongest = 100) | Neutron F (fm) | Neutron strength (strongest = 100) |
| --- | --- | --- | --- | --- | --- | --- | --- |
| 0 0 1 | 8.6322 | 10.24 | 2 | 47.4 | 9.1 | 6.5 | 1.5 |
| 0 1 0 | 7.2322 | 12.23 | 2 | 45.8 | 5.9 | 4.2 | 0.5 |
| 1 0 0 | 7.2321 | 12.23 | 2 | 45.9 | 6.0 | 4.4 | 0.5 |
| 0 1 −1 | 6.9649 | 12.70 | 2 | 35.7 | 3.3 | 7.1 | 1.2 |
| 1 0 −1 | 6.9537 | 12.72 | 2 | 35.8 | 3.3 | 7.2 | 1.2 |
| 1 −1 0 | 6.7695 | 13.07 | 2 | 53.7 | 7.1 | 6.3 | 0.9 |
| 1 −1 1 | 5.3318 | 16.61 | 2 | 35.5 | 1.9 | 9.0 | 1.1 |
| −1 1 1 | 5.3219 | 16.64 | 2 | 34.8 | 1.8 | 9.0 | 1.1 |
| 1 1 −1 | 4.7516 | 18.66 | 2 | 47.6 | 2.7 | 7.1 | 0.6 |
| 1 0 1 | 4.7459 | 18.68 | 2 | 30.0 | 1.1 | 4.0 | 0.2 |
| 0 1 1 | 4.7424 | 18.70 | 2 | 30.6 | 1.1 | 4.1 | 0.2 |
| 0 1 −2 | 4.5198 | 19.63 | 2 | 50.4 | 2.7 | 6.5 | 0.4 |
| 1 0 −2 | 4.5137 | 19.65 | 2 | 51.3 | 2.8 | 6.5 | 0.4 |
| 0 0 2 | 4.3161 | 20.56 | 2 | 73.1 | 5.2 | 22.1 | 4.5 |
| 1 1 0 | 4.2775 | 20.75 | 2 | 61.9 | 3.7 | 6.3 | 0.4 |
| 1 1 −2 | 4.0566 | 21.89 | 2 | 114.7 | 11.3 | 17.3 | 2.5 |
| 1 −2 0 | 3.9916 | 22.25 | 2 | 94.6 | 7.4 | 19.1 | 2.9 |
| 2 −1 0 | 3.9916 | 22.25 | 2 | 95.7 | 7.6 | 19.6 | 3.0 |
| 1 −2 1 | 3.9469 | 22.51 | 2 | 88.9 | 6.4 | 13.4 | 1.4 |
| −2 1 1 | 3.9408 | 22.54 | 2 | 88.0 | 6.2 | 12.9 | 1.3 |
| 1 −1 2 | 3.6425 | 24.42 | 2 | 68.4 | 3.2 | 11.2 | 0.8 |
| −1 1 2 | 3.6361 | 24.46 | 2 | 69.4 | 3.3 | 11.5 | 0.9 |
| 0 2 0 | 3.6161 | 24.60 | 2 | 47.1 | 1.5 | 4.5 | 0.1 |
| 2 0 0 | 3.6160 | 24.60 | 2 | 47.1 | 1.5 | 4.9 | 0.2 |
| 0 2 −2 | 3.4825 | 25.56 | 2 | 52.1 | 1.7 | 6.8 | 0.3 |
| 2 0 −2 | 3.4769 | 25.60 | 2 | 52.6 | 1.7 | 6.4 | 0.2 |
| 2 −2 0 | 3.3847 | 26.31 | 2 | 58.1 | 2.0 | 7.8 | 0.4 |
| 2 −1 1 | 3.3715 | 26.41 | 2 | 41.0 | 1.0 | 28.6 | 4.7 |
| −1 2 1 | 3.3677 | 26.44 | 2 | 42.1 | 1.0 | 29.4 | 4.9 |
| 1 1 1 | 3.2995 | 27.00 | 2 | 18.1 | 0.2 | 15.4 | 1.3 |
| 1 −2 2 | 3.2887 | 27.09 | 2 | 64.7 | 2.3 | 7.5 | 0.3 |
| −2 1 2 | 3.2816 | 27.15 | 2 | 64.5 | 2.3 | 7.3 | 0.3 |
| 1 0 2 | 3.2188 | 27.69 | 2 | 61.5 | 2.0 | 8.0 | 0.3 |
| 0 1 2 | 3.2166 | 27.71 | 2 | 61.6 | 2.0 | 8.3 | 0.4 |
| 1 1 −3 | 3.0996 | 28.78 | 2 | 24.8 | 0.3 | 17.4 | 1.5 |
| 1 2 −2 | 3.0057 | 29.70 | 2 | 55.0 | 1.4 | 9.0 | 0.4 |
| 2 1 −2 | 3.0039 | 29.72 | 2 | 54.0 | 1.3 | 8.5 | 0.3 |
| 1 2 0 | 2.7904 | 32.05 | 2 | 63.3 | 1.5 | 9.9 | 0.4 |
| 2 1 0 | 2.7904 | 32.05 | 2 | 64.8 | 1.6 | 10.4 | 0.4 |
| 2 −1 2 | 2.6723 | 33.51 | 2 | 498.8 | 86.4 | 127.1 | 58.8 |
| −1 2 2 | 2.6686 | 33.55 | 2 | 498.9 | 86.1 | 127.0 | 58.5 |
| 1 −2 3 | 2.6032 | 34.42 | 2 | 113.8 | 4.2 | 80.9 | 22.7 |
| −2 1 3 | 2.5979 | 34.50 | 2 | 112.5 | 4.1 | 80.4 | 22.3 |
| 0 3 −1 | 2.5844 | 34.68 | 2 | 133.5 | 5.7 | 122.0 | 50.8 |
| 3 0 −1 | 2.5827 | 34.71 | 2 | 135.8 | 5.9 | 122.6 | 51.3 |
| 0 3 −2 | 2.5466 | 35.21 | 2 | 566.6 | 100.0 | 173.6 | 100.0 |
| 3 0 −2 | 2.5433 | 35.26 | 2 | 565.7 | 99.4 | 172.8 | 98.9 |
| 1 1 2 | 2.5327 | 35.41 | 2 | 159.2 | 7.8 | 13.5 | 0.6 |
| 0 3 0 | 2.4107 | 37.27 | 2 | 70.4 | 1.4 | 48.9 | 7.2 |
| 3 0 0 | 2.4107 | 37.27 | 2 | 71.1 | 1.4 | 50.0 | 7.5 |
| 1 1 −4 | 2.3956 | 37.51 | 2 | 389.6 | 41.2 | 32.9 | 3.2 |
| 0 3 −3 | 2.3216 | 38.76 | 2 | 97.5 | 2.4 | 81.4 | 18.5 |
| 3 0 −3 | 2.3179 | 38.82 | 2 | 98.6 | 2.4 | 81.8 | 18.6 |
| 3 −3 0 | 2.2565 | 39.92 | 2 | 380.6 | 34.2 | 28.8 | 2.2 |
| 3 −3 1 | 2.1842 | 41.30 | 2 | 55.5 | 0.7 | 30.1 | 2.3 |
| −3 3 1 | 2.1821 | 41.34 | 2 | 54.8 | 0.7 | 30.5 | 2.3 |
| 0 0 4 | 2.1581 | 41.82 | 2 | 153.1 | 5.0 | 42.4 | 4.4 |
| 2 2 0 | 2.1387 | 42.22 | 2 | 401.7 | 33.6 | 47.2 | 5.3 |
| 2 −1 3 | 2.1373 | 42.25 | 2 | 141.0 | 4.1 | 119.9 | 34.4 |
| −1 2 3 | 2.1344 | 42.31 | 2 | 140.9 | 4.1 | 120.4 | 34.5 |
| 3 0 1 | 2.1268 | 42.47 | 2 | 117.3 | 2.8 | 33.9 | 2.7 |
| 0 3 1 | 2.1259 | 42.49 | 2 | 117.5 | 2.8 | 34.0 | 2.7 |
| 1 −2 4 | 2.0873 | 43.31 | 2 | 190.9 | 7.2 | 32.0 | 2.3 |
| −2 1 4 | 2.0837 | 43.39 | 2 | 190.9 | 7.1 | 32.0 | 2.3 |
| 2 −4 1 | 2.0392 | 44.39 | 2 | 120.4 | 2.7 | 3.5 | 0.0 |
| −4 2 1 | 2.0375 | 44.43 | 2 | 119.4 | 2.7 | 4.7 | 0.0 |
| 2 2 −4 | 2.0283 | 44.64 | 2 | 2.6 | 0.0 | 64.7 | 9.1 |
| 0 3 −4 | 2.0257 | 44.70 | 2 | 117.4 | 2.5 | 78.8 | 13.5 |
| 3 0 −4 | 2.0224 | 44.78 | 2 | 116.5 | 2.5 | 78.9 | 13.4 |
| 3 −3 2 | 2.0013 | 45.28 | 2 | 100.2 | 1.8 | 84.5 | 15.1 |
| −3 3 2 | 1.9981 | 45.35 | 2 | 99.0 | 1.7 | 83.8 | 14.8 |
| 4 −2 1 | 1.8632 | 48.84 | 2 | 98.5 | 1.5 | 41.1 | 3.1 |
| −2 4 1 | 1.8619 | 48.88 | 2 | 99.3 | 1.5 | 41.5 | 3.2 |
| 3 0 2 | 1.8352 | 49.63 | 2 | 93.2 | 1.3 | 6.9 | 0.1 |
| 0 3 2 | 1.8340 | 49.67 | 2 | 92.7 | 1.2 | 7.4 | 0.1 |
| 2 −4 3 | 1.8261 | 49.90 | 2 | 83.6 | 1.0 | 26.5 | 1.3 |
| −4 2 3 | 1.8225 | 50.01 | 2 | 85.5 | 1.0 | 27.1 | 1.3 |
| 3 −3 3 | 1.7773 | 51.37 | 2 | 219.6 | 6.5 | 109.3 | 20.4 |
| −3 3 3 | 1.7740 | 51.47 | 2 | 218.0 | 6.3 | 108.3 | 20.0 |
| 2 −1 4 | 1.7551 | 52.07 | 2 | 154.0 | 3.1 | 81.0 | 11.0 |
| −1 2 4 | 1.7529 | 52.14 | 2 | 154.8 | 3.1 | 81.9 | 11.2 |
| 0 3 −5 | 1.7442 | 52.42 | 2 | 97.7 | 1.2 | 27.5 | 1.2 |
| 3 0 −5 | 1.7416 | 52.50 | 2 | 96.0 | 1.2 | 27.0 | 1.2 |
| 1 4 −3 | 1.7334 | 52.77 | 2 | 52.2 | 0.3 | 31.2 | 1.6 |
| 4 1 −3 | 1.7319 | 52.82 | 2 | 51.0 | 0.3 | 30.9 | 1.6 |
| 4 −2 2 | 1.6857 | 54.38 | 2 | 178.0 | 3.7 | 77.7 | 9.4 |
| −2 4 2 | 1.6838 | 54.45 | 2 | 177.2 | 3.7 | 76.6 | 9.1 |
| 4 −3 2 | 1.6714 | 54.89 | 2 | 72.2 | 0.6 | 29.5 | 1.3 |
| −3 4 2 | 1.6692 | 54.96 | 2 | 72.3 | 0.6 | 29.3 | 1.3 |
| 1 1 4 | 1.6563 | 55.43 | 2 | 339.8 | 13.0 | 143.4 | 31.1 |
| 1 4 −4 | 1.6503 | 55.65 | 2 | 103.1 | 1.2 | 24.4 | 0.9 |
| 2 2 2 | 1.6497 | 55.67 | 2 | 200.9 | 4.5 | 167.8 | 42.3 |
| 4 1 −4 | 1.6485 | 55.71 | 2 | 101.9 | 1.2 | 23.7 | 0.8 |
| 2 −4 4 | 1.6443 | 55.87 | 2 | 423.0 | 19.8 | 205.6 | 63.1 |
| −4 2 4 | 1.6408 | 56.00 | 2 | 424.1 | 19.8 | 206.9 | 63.7 |
| 1 −5 1 | 1.6208 | 56.75 | 2 | 98.2 | 1.0 | 58.8 | 5.0 |
| −5 1 1 | 1.6199 | 56.79 | 2 | 101.0 | 1.1 | 60.6 | 5.3 |
| 1 4 0 | 1.5999 | 57.56 | 2 | 145.0 | 2.2 | 22.5 | 0.7 |
| 4 1 0 | 1.5999 | 57.56 | 2 | 144.3 | 2.1 | 21.2 | 0.6 |
| 1 −5 3 | 1.5962 | 57.71 | 2 | 129.5 | 1.7 | 27.7 | 1.1 |
| −5 1 3 | 1.5937 | 57.81 | 2 | 127.6 | 1.7 | 26.0 | 1.0 |
| 1 1 −6 | 1.5910 | 57.92 | 2 | 178.6 | 3.2 | 116.7 | 19.2 |
| 3 0 3 | 1.5820 | 58.28 | 2 | 31.6 | 0.1 | 45.9 | 2.9 |
| 0 3 3 | 1.5808 | 58.32 | 2 | 30.3 | 0.1 | 45.5 | 2.9 |
| 3 3 −2 | 1.5755 | 58.54 | 2 | 23.3 | 0.1 | 32.0 | 1.4 |
| 3 −3 4 | 1.5611 | 59.13 | 2 | 114.0 | 1.3 | 17.9 | 0.4 |
| −3 3 4 | 1.5581 | 59.26 | 2 | 112.7 | 1.2 | 18.6 | 0.5 |
| 1 −5 0 | 1.5523 | 59.50 | 2 | 418.6 | 16.8 | 208.8 | 59.0 |
| 5 −1 0 | 1.5523 | 59.50 | 2 | 417.5 | 16.7 | 207.7 | 58.4 |
| 2 2 −6 | 1.5498 | 59.61 | 2 | 152.6 | 2.2 | 12.3 | 0.2 |
| 3 3 −4 | 1.5408 | 59.99 | 2 | 480.5 | 21.7 | 241.2 | 77.8 |
| 1 4 −5 | 1.5278 | 60.55 | 2 | 22.9 | 0.0 | 41.4 | 2.3 |
| 4 1 −5 | 1.5261 | 60.63 | 2 | 24.1 | 0.1 | 41.1 | 2.2 |
| 0 1 −6 | 1.5238 | 60.73 | 2 | 75.2 | 0.5 | 30.3 | 1.2 |
| 1 0 −6 | 1.5231 | 60.76 | 2 | 75.3 | 0.5 | 29.7 | 1.2 |
| 1 −5 4 | 1.5098 | 61.35 | 2 | 110.4 | 1.1 | 60.9 | 4.8 |
| −5 1 4 | 1.5071 | 61.48 | 2 | 110.1 | 1.1 | 60.1 | 4.7 |
| 0 3 −6 | 1.5066 | 61.50 | 2 | 129.7 | 1.5 | 22.4 | 0.6 |
| 3 0 −6 | 1.5046 | 61.59 | 2 | 128.8 | 1.5 | 22.0 | 0.6 |
| 4 −5 0 | 1.4816 | 62.65 | 2 | 38.4 | 0.1 | 62.1 | 4.8 |
| 5 −4 0 | 1.4816 | 62.65 | 2 | 37.4 | 0.1 | 61.4 | 4.7 |
| 4 −5 1 | 1.4796 | 62.75 | 2 | 185.6 | 2.9 | 62.4 | 4.9 |
| 2 −1 5 | 1.4789 | 62.78 | 2 | 81.5 | 0.6 | 37.2 | 1.7 |
| −5 4 1 | 1.4786 | 62.79 | 2 | 185.1 | 2.9 | 63.2 | 5.0 |
| −1 2 5 | 1.4773 | 62.86 | 2 | 80.4 | 0.5 | 36.7 | 1.7 |
| 2 −4 5 | 1.4639 | 63.50 | 2 | 89.7 | 0.7 | 41.3 | 2.1 |
| −4 2 5 | 1.4608 | 63.65 | 2 | 87.5 | 0.6 | 40.6 | 2.0 |
| 1 −2 6 | 1.4526 | 64.05 | 2 | 271.1 | 6.0 | 105.6 | 13.5 |
| −2 1 6 | 1.4508 | 64.14 | 2 | 271.7 | 6.0 | 106.0 | 13.6 |
| 5 −1 1 | 1.4497 | 64.19 | 2 | 74.2 | 0.4 | 43.6 | 2.3 |
| −1 5 1 | 1.4491 | 64.22 | 2 | 74.4 | 0.4 | 44.5 | 2.4 |
| 5 −4 1 | 1.4425 | 64.55 | 2 | 122.5 | 1.2 | 92.0 | 10.2 |
| −4 5 1 | 1.4416 | 64.60 | 2 | 123.2 | 1.2 | 93.2 | 10.4 |
| 0 0 6 | 1.4387 | 64.74 | 2 | 293.3 | 6.8 | 176.3 | 37.2 |
| 1 −5 5 | 1.3980 | 66.87 | 2 | 65.0 | 0.3 | 44.2 | 2.2 |
| −5 1 5 | 1.3953 | 67.02 | 2 | 64.0 | 0.3 | 43.7 | 2.2 |
| 1 4 −6 | 1.3915 | 67.23 | 2 | 316.5 | 7.4 | 99.5 | 11.2 |
| 4 1 −6 | 1.3899 | 67.31 | 2 | 317.0 | 7.4 | 99.9 | 11.3 |
| 3 2 2 | 1.3873 | 67.46 | 2 | 83.5 | 0.5 | 39.4 | 1.7 |
| 2 3 2 | 1.3871 | 67.46 | 2 | 84.0 | 0.5 | 40.0 | 1.8 |
| 3 0 4 | 1.3748 | 68.15 | 2 | 219.0 | 3.4 | 80.2 | 7.2 |
| 0 3 4 | 1.3738 | 68.21 | 2 | 219.8 | 3.4 | 80.8 | 7.3 |
| 5 −4 2 | 1.3705 | 68.40 | 2 | 304.0 | 6.5 | 138.8 | 21.4 |
| −4 5 2 | 1.3689 | 68.48 | 2 | 304.4 | 6.5 | 139.0 | 21.4 |
| 3 −6 1 | 1.3579 | 69.12 | 2 | 27.5 | 0.1 | 53.9 | 3.2 |
| −6 3 1 | 1.3572 | 69.16 | 2 | 29.2 | 0.1 | 54.4 | 3.2 |
| 3 −6 2 | 1.3526 | 69.43 | 2 | 276.0 | 5.2 | 73.8 | 5.9 |
| 3 3 −6 | 1.3522 | 69.45 | 2 | 75.9 | 0.4 | 59.1 | 3.8 |
| −6 3 2 | 1.3511 | 69.52 | 2 | 276.3 | 5.2 | 74.4 | 6.0 |

### Limits

As a test, six supercells were drawn from the harmonic phonons' own distribution of displacements, with zero-point motion. This is the rms force that the harmonic constants miss in them, as a share of the whole, at the first of 100, 300 and 600 K where it passes 40%. The test's supercell is smaller than the phonons', and has harmonic constants of its own. A large share need not shift an element's mean frequency much.

| T (K) | All atoms of S73 | O | P | V | Cu | As | Ta |
| --- | --- | --- | --- | --- | --- | --- | --- |
| 600 | 40% | 41% | 29% | 28% | 55% | 27% | 33% |

Texture, absorption, anomalous scattering and diffuse scattering are left out. In S73 40% of the rms force at 600 K isn't harmonic, so its values at that temperature and above are rough. No separate long-range electric term is added to the phonons, so the splitting of longitudinal from transverse optical modes is missing at Γ and rough near it.

## Local structure and the atoms' vibrations of polymorph S73

The phonons here are calculated in the learned interatomic potential that was used for the structure search.

Total scattering and X-ray absorption fine structure see distances between atoms, blurred by vibration. Neighbours tend to move together, so the blur is less than their separate motions would give. For two atoms joined by the unit vector d, the mean square relative displacement is σ² = d·U₁·d + d·U₂·d − 2⟨(d·u₁)(d·u₂)⟩, where U is an atom's own mean square displacement and the last term is summed over all the phonons with their phases.

### Polymorph S73

The phonons are the learned potential's, from a supercell of 3408 atoms and a mesh of 8×8×6 wave vectors. Distances are those of its static structure, with no thermal expansion.

#### Near contacts

Each row is a set of contacts that symmetry makes equal, in the first shell of its two elements. Two elements are listed if their shortest distance is within 1.25 times the larger of their nearest-neighbour distances. A shell ends at the widest gap in their distances that begins within 1.35 times the shortest. σ² is in Å². The last column is the share of the two atoms' separate motion at 300 K that their moving together removes.

| Pair | Length (Å) | In the primitive cell | σ² at 20 K | σ² at 100 K | σ² at 200 K | σ² at 300 K | σ² at 450 K | σ² at 600 K | Correlation |
| --- | --- | --- | --- | --- | --- | --- | --- | --- | --- |
| P–O | 1.537 | 2 | 0.0016 | 0.0016 | 0.0016 | 0.0016 | 0.0018 | 0.0020 | 91% |
| P–O | 1.553 | 2 | 0.0017 | 0.0017 | 0.0017 | 0.0017 | 0.0019 | 0.0021 | 88% |
| V–O | 1.724 | 2 | 0.0018 | 0.0019 | 0.0019 | 0.0021 | 0.0024 | 0.0028 | 89% |
| V–O | 1.758 | 2 | 0.0019 | 0.0019 | 0.0020 | 0.0021 | 0.0025 | 0.0029 | 87% |
| Cu–O | 1.878 | 2 | 0.0026 | 0.0027 | 0.0030 | 0.0035 | 0.0045 | 0.0056 | 81% |
| Cu–O | 1.895 | 2 | 0.0026 | 0.0027 | 0.0030 | 0.0035 | 0.0046 | 0.0057 | 80% |
| Cu–O | 1.896 | 2 | 0.0029 | 0.0030 | 0.0033 | 0.0040 | 0.0052 | 0.0066 | 79% |
| Cu–O | 1.904 | 2 | 0.0027 | 0.0028 | 0.0031 | 0.0037 | 0.0048 | 0.0060 | 80% |
| Cu–O | 1.905 | 2 | 0.0026 | 0.0027 | 0.0031 | 0.0037 | 0.0049 | 0.0061 | 79% |
| Cu–O | 1.905 | 2 | 0.0029 | 0.0030 | 0.0033 | 0.0040 | 0.0052 | 0.0066 | 78% |
| Cu–O | 1.917 | 2 | 0.0028 | 0.0029 | 0.0033 | 0.0039 | 0.0052 | 0.0065 | 78% |
| Cu–O | 1.919 | 2 | 0.0028 | 0.0029 | 0.0035 | 0.0043 | 0.0057 | 0.0072 | 80% |
| Cu–O | 1.920 | 2 | 0.0029 | 0.0030 | 0.0034 | 0.0041 | 0.0054 | 0.0068 | 78% |
| Cu–O | 1.939 | 2 | 0.0031 | 0.0033 | 0.0041 | 0.0051 | 0.0069 | 0.0088 | 77% |
| Cu–O | 1.943 | 2 | 0.0029 | 0.0031 | 0.0037 | 0.0046 | 0.0061 | 0.0078 | 79% |
| Cu–O | 1.953 | 2 | 0.0030 | 0.0032 | 0.0038 | 0.0046 | 0.0062 | 0.0078 | 74% |
| Cu–O | 1.964 | 2 | 0.0031 | 0.0033 | 0.0040 | 0.0049 | 0.0066 | 0.0084 | 72% |
| Cu–O | 1.979 | 2 | 0.0032 | 0.0035 | 0.0042 | 0.0053 | 0.0071 | 0.0091 | 71% |
| Cu–O | 1.985 | 2 | 0.0032 | 0.0035 | 0.0046 | 0.0059 | 0.0081 | 0.0104 | 72% |
| Cu–O | 1.993 | 2 | 0.0034 | 0.0036 | 0.0045 | 0.0057 | 0.0077 | 0.0099 | 69% |
| Cu–O | 2.031 | 2 | 0.0036 | 0.0045 | 0.0064 | 0.0086 | 0.0122 | 0.0159 | 61% |
| Cu–O | 2.033 | 2 | 0.0036 | 0.0044 | 0.0062 | 0.0082 | 0.0116 | 0.0151 | 63% |
| Cu–O | 2.250 | 2 | 0.0058 | 0.0074 | 0.0113 | 0.0158 | 0.0229 | 0.0302 | 42% |
| Cu–O | 2.266 | 2 | 0.0079 | 0.0122 | 0.0207 | 0.0299 | 0.0440 | 0.0582 | 18% |
| Cu–O | 2.340 | 2 | 0.0070 | 0.0101 | 0.0166 | 0.0237 | 0.0347 | 0.0459 | 23% |
| Cu–O | 2.345 | 2 | 0.0060 | 0.0079 | 0.0124 | 0.0175 | 0.0254 | 0.0334 | 39% |
| Cu–O | 2.346 | 2 | 0.0060 | 0.0079 | 0.0124 | 0.0175 | 0.0254 | 0.0335 | 35% |
| Cu–O | 2.364 | 2 | 0.0070 | 0.0097 | 0.0157 | 0.0223 | 0.0327 | 0.0431 | 30% |
| Cu–O | 2.374 | 2 | 0.0067 | 0.0093 | 0.0149 | 0.0212 | 0.0309 | 0.0408 | 35% |
| Cu–O | 2.375 | 2 | 0.0081 | 0.0123 | 0.0208 | 0.0300 | 0.0441 | 0.0584 | 17% |
| Cu–O | 2.381 | 2 | 0.0068 | 0.0091 | 0.0144 | 0.0204 | 0.0298 | 0.0394 | 35% |
| Cu–O | 2.382 | 2 | 0.0064 | 0.0092 | 0.0150 | 0.0213 | 0.0312 | 0.0412 | 25% |
| Cu–O | 2.405 | 2 | 0.0070 | 0.0099 | 0.0162 | 0.0231 | 0.0337 | 0.0446 | 24% |
| Cu–O | 2.408 | 2 | 0.0075 | 0.0115 | 0.0194 | 0.0279 | 0.0410 | 0.0543 | 24% |
| Cu–O | 2.426 | 2 | 0.0074 | 0.0115 | 0.0195 | 0.0282 | 0.0414 | 0.0548 | 17% |
| Cu–O | 2.435 | 2 | 0.0066 | 0.0088 | 0.0140 | 0.0199 | 0.0290 | 0.0382 | 31% |
| Cu–O | 2.459 | 2 | 0.0063 | 0.0085 | 0.0134 | 0.0189 | 0.0276 | 0.0363 | 33% |
| Cu–O | 2.461 | 2 | 0.0071 | 0.0103 | 0.0170 | 0.0243 | 0.0357 | 0.0471 | 20% |
| Cu–O | 2.467 | 2 | 0.0071 | 0.0109 | 0.0183 | 0.0263 | 0.0386 | 0.0510 | 16% |
| Cu–O | 2.475 | 2 | 0.0065 | 0.0091 | 0.0147 | 0.0209 | 0.0306 | 0.0404 | 30% |
| As–O | 1.682 | 2 | 0.0016 | 0.0016 | 0.0016 | 0.0016 | 0.0018 | 0.0021 | 90% |
| As–O | 1.683 | 2 | 0.0016 | 0.0016 | 0.0016 | 0.0017 | 0.0019 | 0.0021 | 90% |
| As–O | 1.684 | 2 | 0.0016 | 0.0016 | 0.0016 | 0.0017 | 0.0019 | 0.0022 | 91% |
| As–O | 1.695 | 2 | 0.0016 | 0.0016 | 0.0016 | 0.0017 | 0.0019 | 0.0022 | 89% |
| As–O | 1.696 | 2 | 0.0016 | 0.0016 | 0.0016 | 0.0017 | 0.0019 | 0.0022 | 87% |
| As–O | 1.704 | 2 | 0.0016 | 0.0017 | 0.0017 | 0.0018 | 0.0020 | 0.0023 | 88% |
| Ta–O | 1.848 | 2 | 0.0016 | 0.0016 | 0.0016 | 0.0017 | 0.0020 | 0.0024 | 91% |
| Ta–O | 1.875 | 2 | 0.0016 | 0.0016 | 0.0017 | 0.0018 | 0.0021 | 0.0024 | 89% |

Where a shell is narrow, a measurement sees its thermal σ² and the static variance of its lengths added together. By kind, and split at any gap of over 0.2 Å, these are:

| Pair | Contacts in the primitive cell | Mean length (Å) | Static variance (Å²) | Thermal σ² at 20 K (Å²) | At 300 K | Range of lengths (Å) | Range of σ² at 300 K |
| --- | --- | --- | --- | --- | --- | --- | --- |
| P–O | 4 | 1.545 | 0.0001 | 0.0016 | 0.0017 | 1.537 to 1.553 | 0.0016 to 0.0017 |
| V–O | 4 | 1.741 | 0.0003 | 0.0019 | 0.0021 | 1.724 to 1.758 | 0.0021 to 0.0021 |
| Cu–O from 1.88 Å | 36 | 1.942 | 0.0020 | 0.0030 | 0.0049 | 1.878 to 2.033 | 0.0035 to 0.0086 |
| Cu–O from 2.25 Å | 36 | 2.387 | 0.0039 | 0.0068 | 0.0227 | 2.250 to 2.475 | 0.0158 to 0.0300 |
| As–O | 12 | 1.691 | 0.0001 | 0.0016 | 0.0017 | 1.682 to 1.704 | 0.0016 to 0.0018 |
| Ta–O | 4 | 1.861 | 0.0002 | 0.0016 | 0.0017 | 1.848 to 1.875 | 0.0017 to 0.0018 |

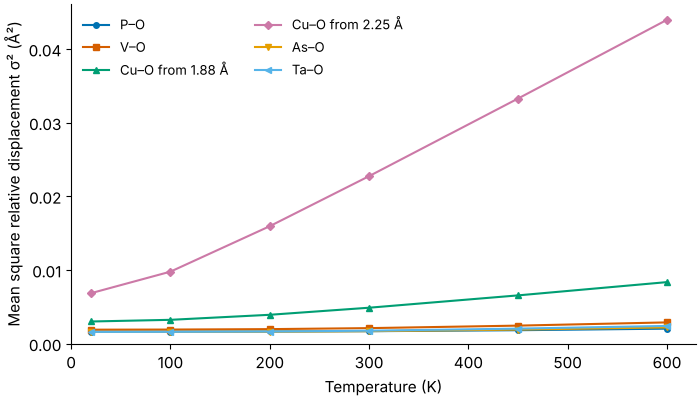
The mean σ² of each kind of near contact in S73. A stiff bond has a small value that rises slowly.

#### Pair distribution

Every pair within 13.5 Å adds a Gaussian of variance σ² at its distance. With ρᵢⱼ(r) the pairs of two elements per Å and per atom, each counted from both of its atoms, ρ the atoms per Å³ and w an element's weight, G(r) = Σ wᵢ·wⱼ·ρᵢⱼ(r)/(⟨w⟩²·r) − 4πr·ρ. Here ρ = 1/11.856. For X-rays w is taken as the atomic number, and for neutrons it is the natural element's scattering length in pymatgen's table. That length is negative for V, whose pairs with the other elements give negative peaks. At 300 K, in 1/Å²:

| r (Å) | X-rays | neutrons |
| --- | --- | --- |
| 1.20 | −1.27 | −1.27 |
| 1.30 | −1.38 | −1.38 |
| 1.40 | −1.48 | −1.48 |
| 1.50 | −1.40 | −1.17 |
| 1.60 | −1.35 | −1.13 |
| 1.70 | 0.44 | 0.69 |
| 1.80 | −0.63 | −0.63 |
| 1.90 | 1.20 | 2.57 |
| 2.00 | −0.49 | 0.67 |
| 2.10 | −1.64 | −1.22 |
| 2.20 | −1.74 | −1.32 |
| 2.30 | −1.55 | −0.93 |
| 2.40 | −1.48 | −0.75 |
| 2.50 | −1.48 | −0.72 |
| 2.60 | −1.44 | −1.14 |
| 2.70 | −1.17 | −0.67 |
| 2.80 | −0.93 | −0.21 |
| 2.90 | −0.06 | −0.13 |
| 3.00 | 2.35 | 0.92 |
| 3.10 | 4.30 | 1.94 |
| 3.20 | 4.17 | 2.01 |
| 3.30 | 3.69 | 1.76 |
| 3.40 | 2.94 | 1.25 |
| 3.50 | 1.72 | 0.84 |
| 3.60 | 0.85 | 1.01 |
| 3.70 | 0.71 | 1.64 |
| 3.80 | 0.38 | 1.89 |
| 3.90 | −0.66 | 0.93 |
| 4.00 | −1.80 | −0.65 |
| 4.10 | −2.44 | −1.82 |
| 4.20 | −2.59 | −2.41 |
| 4.30 | −2.23 | −2.33 |
| 4.40 | −1.62 | −1.85 |
| 4.50 | −1.22 | −1.23 |
| 4.60 | −1.40 | −0.99 |
| 4.70 | −1.45 | −0.79 |
| 4.80 | −1.06 | −0.54 |
| 4.90 | −1.32 | −0.74 |
| 5.00 | −2.21 | −1.16 |
| 5.10 | −2.08 | −0.95 |
| 5.20 | −0.37 | 0.16 |
| 5.30 | 2.25 | 1.68 |
| 5.40 | 4.54 | 2.75 |
| 5.50 | 5.01 | 2.81 |
| 5.60 | 3.76 | 2.02 |
| 5.70 | 2.08 | 0.98 |
| 5.80 | 0.53 | 0.05 |
| 5.90 | −0.58 | −0.52 |
| 6.00 | −0.80 | −0.60 |
| 6.10 | −0.54 | −0.47 |
| 6.20 | −0.62 | −0.51 |
| 6.30 | −0.80 | −0.47 |
| 6.40 | −0.48 | 0.00 |
| 6.50 | 0.14 | 0.60 |
| 6.60 | 0.52 | 0.80 |
| 6.70 | 0.56 | 0.63 |
| 6.80 | 0.13 | 0.33 |
| 6.90 | −0.42 | 0.01 |
| 7.00 | −0.59 | −0.11 |
| 7.10 | −0.46 | −0.06 |
| 7.20 | −0.31 | −0.09 |
| 7.30 | −0.56 | −0.49 |
| 7.40 | −1.36 | −1.26 |
| 7.50 | −2.23 | −1.99 |
| 7.60 | −2.62 | −2.30 |
| 7.70 | −2.48 | −2.16 |
| 7.80 | −2.05 | −1.73 |
| 7.90 | −1.47 | −1.05 |
| 8.00 | −0.71 | −0.19 |

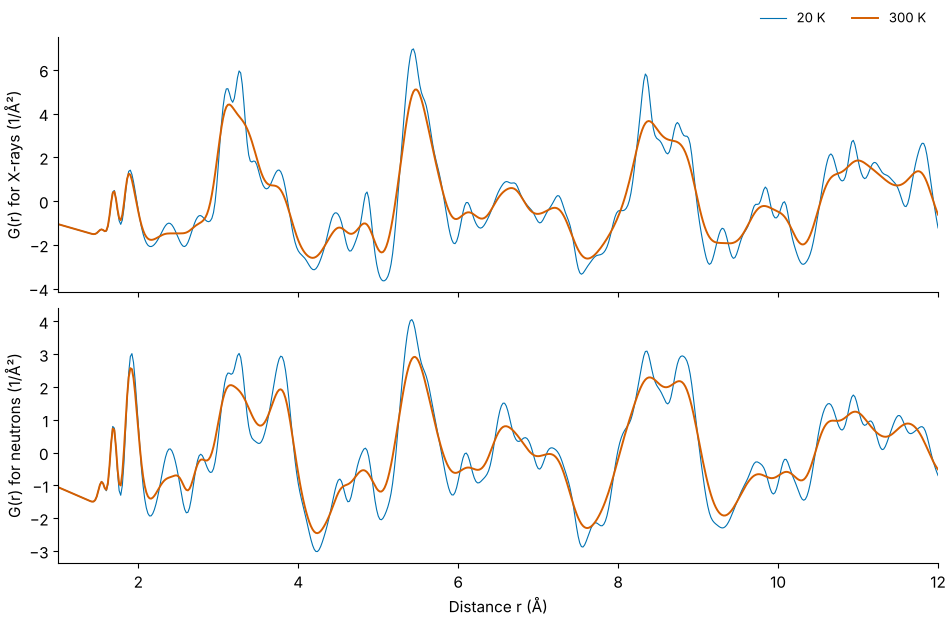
The reduced pair distribution function of S73 at 20 and 300 K, weighted for X-rays and for neutrons. The peaks' widths come from harmonic vibration alone, with no instrument's blur.

#### Kinetic energies and isotopes

An atom's kinetic energy K is half of its share of every mode's energy, and its mean force constant is its mass times its mean square angular frequency. K exceeds the classical 3kT/2 by an amount that, when hot, goes as the force constant over the mass, so among one element's sites the stiffest draws the heavy isotopes most. Modes too soft to count elsewhere are given their classical energy here. For a nominal isotope one unit heavier than the element's mean mass m, whether or not it has one, ln β = (K/kT − 3/2)/(m + 1), to first order in the mass. For the first site below at 300 K that is (56.785/25.852 − 1.5)/(16.00 + 1) = 40.98×10⁻³. Between two phases at equilibrium the difference of their 1000 ln β is the vibrational part of the fractionation, per thousand. In the heaviest elements the nucleus's size matters more.

| Element | Atoms | Nearest neighbour (Å) | K at 20 K (meV) | K at 300 K | K at 600 K | Force constant (N/m) | 1000 ln β at 300 K | At 600 K |
| --- | --- | --- | --- | --- | --- | --- | --- | --- |
| O | 2 | 1.683 | 43.172 | 56.785 | 87.715 | 271 | 40.98 | 11.56 |
| O | 2 | 1.537 | 46.345 | 59.800 | 89.798 | 332 | 47.84 | 13.93 |
| O | 2 | 1.724 | 38.115 | 53.360 | 85.651 | 214 | 33.18 | 9.21 |
| O | 2 | 1.848 | 41.110 | 55.205 | 86.706 | 242 | 37.38 | 10.41 |
| O | 2 | 1.875 | 43.261 | 55.983 | 87.080 | 252 | 39.15 | 10.84 |
| O | 2 | 1.696 | 43.929 | 56.762 | 87.636 | 268 | 40.92 | 11.47 |
| O | 2 | 1.758 | 40.890 | 54.364 | 86.119 | 225 | 35.47 | 9.74 |
| O | 2 | 1.553 | 46.936 | 59.423 | 89.432 | 320 | 46.98 | 13.51 |
| O | 2 | 1.682 | 42.907 | 56.643 | 87.633 | 269 | 40.65 | 11.47 |
| O | 2 | 1.684 | 42.657 | 56.293 | 87.403 | 262 | 39.86 | 11.20 |
| O | 2 | 1.704 | 43.273 | 56.148 | 87.226 | 256 | 39.53 | 11.00 |
| O | 2 | 1.695 | 45.637 | 57.808 | 88.230 | 284 | 43.30 | 12.14 |
| P | 1 | 1.537 | 57.835 | 68.519 | 95.291 | 942 | 35.98 | 10.73 |
| V | 1 | 1.724 | 34.710 | 52.266 | 85.121 | 640 | 10.04 | 2.82 |
| Cu | 2 | 1.917 | 13.370 | 40.975 | 78.694 | 116 | 1.32 | 0.34 |
| Cu | 2 | 1.895 | 14.000 | 41.298 | 78.871 | 135 | 1.51 | 0.39 |
| Cu | 2 | 1.905 | 14.018 | 41.161 | 78.792 | 126 | 1.43 | 0.37 |
| Cu | 2 | 2.031 | 10.370 | 40.029 | 78.194 | 65 | 0.75 | 0.19 |
| Cu | 2 | 1.896 | 13.118 | 40.899 | 78.652 | 112 | 1.27 | 0.33 |
| Cu | 2 | 1.904 | 13.914 | 41.239 | 78.839 | 131 | 1.48 | 0.38 |
| Cu | 2 | 1.939 | 11.428 | 40.451 | 78.417 | 88 | 1.00 | 0.26 |
| Cu | 2 | 1.878 | 13.587 | 41.181 | 78.809 | 128 | 1.44 | 0.38 |
| Cu | 2 | 1.919 | 12.503 | 40.817 | 78.613 | 108 | 1.22 | 0.32 |
| As | 1 | 1.684 | 29.984 | 49.649 | 83.643 | 757 | 5.54 | 1.55 |
| As | 1 | 1.683 | 30.439 | 49.861 | 83.776 | 775 | 5.65 | 1.58 |
| As | 1 | 1.682 | 30.420 | 49.889 | 83.798 | 778 | 5.66 | 1.59 |
| Ta | 1 | 1.848 | 15.679 | 43.071 | 79.924 | 706 | 0.91 | 0.25 |

### Limits

As a test, six supercells were drawn from the harmonic phonons' own distribution of displacements, with zero-point motion. This is the rms force that the harmonic constants miss in them, as a share of the whole, at the first of 100, 300 and 600 K where it passes 40%. The test's supercell is smaller than the phonons', and has harmonic constants of its own. A large share need not shift an element's mean frequency much.

| T (K) | All atoms of S73 | O | P | V | Cu | As | Ta |
| --- | --- | --- | --- | --- | --- | --- | --- |
| 600 | 40% | 41% | 29% | 28% | 55% | 27% | 33% |

The motion is harmonic, so the peaks are symmetric. These values have no error bar of their own. In S73 40% of the rms force at 600 K isn't harmonic, so its values at that temperature and above are rough. No separate long-range electric term is added to the phonons, so the splitting of longitudinal from transverse optical modes is missing at Γ and rough near it.

## Optical properties of TaVCu18As3PO24 in polymorph S73

It is one ordered structure, in space group P1.

#### Set-up

The cell has 48 atoms, and these vectors in Å, which fix the axes x, y and z and all fractional coordinates: a₁ = (8.2171, 0.0009, -0.0290); a₂ = (-2.7858, 7.7383, 0.0143); a₃ = (-2.3546, -3.4326, 8.6268). The ground state is that of r²SCAN+rVV10 in VASP, at 600 eV on a 3×3×2 mesh, with 418 valence electrons.

```
       N       E                     dE             d eps       ncg     rms          rms(c)
DAV:   1    -0.502932688731E+03   -0.50293E+03   -0.13493E+01  9160   0.437E+01    0.357E+01
DAV:   2    -0.507246953313E+03   -0.43143E+01   -0.13986E+01  8688   0.519E+01    0.428E+01
DAV:   3    -0.501531479942E+03    0.57155E+01   -0.31581E+01  8056   0.102E+02    0.239E+01
DAV:   4    -0.500816479665E+03    0.71500E+00   -0.44708E+00  7840   0.208E+01    0.113E+01
DAV:   5    -0.500015485550E+03    0.80099E+00   -0.21693E+00  7400   0.186E+01    0.542E+00
DAV:   6    -0.499798252466E+03    0.21723E+00   -0.73911E-01  8312   0.860E+00    0.354E+00
DAV:   7    -0.499696206854E+03    0.10205E+00   -0.33683E-01  9352   0.558E+00    0.219E+00
DAV:   8    -0.499680567686E+03    0.15639E-01   -0.90689E-02  8944   0.262E+00    0.154E+00
DAV:   9    -0.499676112955E+03    0.44547E-02   -0.42601E-02  8976   0.273E+00    0.802E-01
DAV:  10    -0.499674238371E+03    0.18746E-02   -0.26545E-02  7184   0.208E+00    0.418E-01
DAV:  11    -0.499674187921E+03    0.50450E-04   -0.11529E-02  7080   0.128E+00    0.281E-01
DAV:  12    -0.499674253042E+03   -0.65120E-04   -0.23758E-03  6616   0.317E-01    0.194E-01
DAV:  13    -0.499674221954E+03    0.31087E-04   -0.98154E-04  7824   0.228E-01    0.125E-01
DAV:  14    -0.499674215509E+03    0.64456E-05   -0.49428E-04  7864   0.236E-01    0.581E-02
DAV:  15    -0.499674224255E+03   -0.87465E-05   -0.15140E-04  6240   0.119E-01    0.374E-02
DAV:  16    -0.499674220603E+03    0.36523E-05   -0.51578E-05  4600   0.759E-02
   1 F= -.49967422E+03 E0= -.49967422E+03  d E =-.629986E-25
```

Its density was then held while many empty bands were found on other meshes. ε₂ is the sum of the squared dipoles of all the vertical transitions at each energy, broadened by Gaussians of 0.1 eV, since tetrahedra need too much memory in so large a cell. This treats electrons and holes as independent, so it has no excitons, no local fields and no transitions that need a phonon. These are the optical run's main settings.

```
ENCUT = 600
NBANDS = 372
ISMEAR = 0
SIGMA = 0.1
METAGGA = R2SCAN
LUSE_VDW = True
BPARAM = 11.95
CPARAM = 0.0093
ICHARG = 11
LOPTICS = True
OMEGAMAX = 120
NEDOS = 12001
CSHIFT = 1e-06
```

#### Convergence

On the 2×2×2 mesh VASP's real part begins with the static tensor:

```
  frequency dependent      REAL DIELECTRIC FUNCTION (independent particle, no local field effects) density-density
     E(ev)        X           Y           Z
    0.000000    7.924181    7.724046    8.080714
```

On the 3×3×3 mesh VASP's real part begins with the static tensor:

```
  frequency dependent      REAL DIELECTRIC FUNCTION (independent particle, no local field effects) density-density
     E(ev)        X           Y           Z
    0.000000    7.771710    7.596089    7.971270
```

| Mesh | Distinct points | Bands | Complete to (eV) | Least direct gap (eV) | ε₁(0) along x | Along y | Along z | Mean |
| --- | --- | --- | --- | --- | --- | --- | --- | --- |
| 2×2×2 | 8 | 376 | 22.8 | 0.574 | 7.917 | 7.716 | 8.069 | 7.901 |
| 3×3×3 | 14 | 384 | 23.59 | 0.574 | 7.766 | 7.590 | 7.964 | 7.773 |

A run is complete up to its top band's lowest level, measured from the valence top. VASP rounds the number of bands up to suit its processors, so two meshes can have unlike numbers. The finer mesh is the one used from here on. As a check, the static limit was also summed directly from the dipoles at the mesh's points, as ε = 1 + (8π e²/V) Σ w r²/ΔE, where r² is the squared dipole as a mean over x, y and z, with e² = 14.400 eV Å, V = 548.17 Å³ and w each point's weight with its spins. That gives 7.773, against 7.780 from VASP. Up to 20 eV, where both runs are complete, this sum is 7.755 on the coarser mesh and 7.615 on the finer. The table shows how this sum and the oscillator strengths build up with the transitions' energy.

| Up to (eV) | ε₁(0) so far | Electrons' worth of strength |
| --- | --- | --- |
| 1 | 1.073 | 0.02 |
| 2 | 2.717 | 1.57 |
| 3 | 3.960 | 4.68 |
| 4 | 4.818 | 8.78 |
| 5 | 5.298 | 12.54 |
| 6 | 5.610 | 16.28 |
| 7 | 5.902 | 21.20 |
| 8 | 6.200 | 27.88 |
| 10 | 6.690 | 43.50 |
| 12 | 7.038 | 60.09 |
| 14 | 7.264 | 75.18 |
| 16 | 7.421 | 89.14 |
| 18 | 7.535 | 102.10 |
| 20 | 7.615 | 113.51 |
| 22 | 7.669 | 123.06 |
| 24 | 7.710 | 131.56 |
| 26 | 7.735 | 137.69 |
| 28 | 7.749 | 141.73 |
| 30 | 7.756 | 144.28 |
| all | 7.773 | 155.74 |

A complete set of bands would give about the cell's 418 electrons, so 262 are missing, all in transitions above 23.59 eV. One electron's strength at the energy ΔE adds (4π e² ħ²/mV)/ΔE² = 2.52 eV²/ΔE² to the static permittivity. So the permittivity here is too low, by at most 262 × 2.52/23.59² = 1.19, and by less as far as those transitions lie higher.

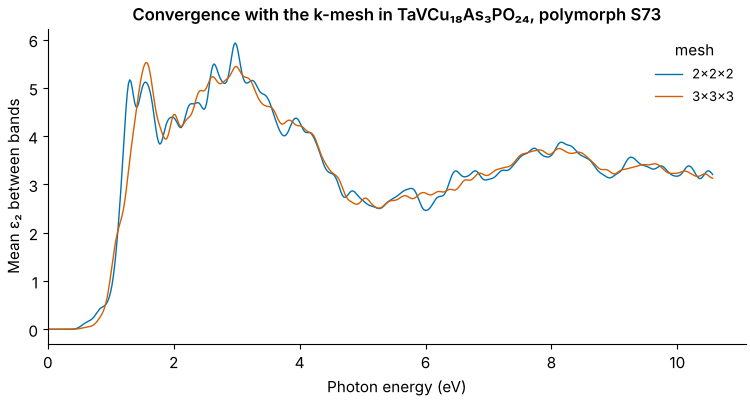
The mean ε₂ of transitions between bands on each k-mesh, as calculated, with no shift and no further smoothing.

#### The gap

The band edges were sought on the finer mesh and in a further run at the held density, at Γ and at the band edges' own points. These are VASP's levels in eV round the gap, where the edges and the least direct gap lie.

```
 k-point     1 :       0.0000    0.0000    0.0000
  band No.  band energies     occupation
    208       4.8345      2.00000
    209       4.9491      2.00000
    210       5.5232      0.00000
    211       5.9843      0.00000
```

So r²SCAN+rVV10 has the valence top at Γ and the conduction bottom at Γ, and its gap is 5.5232 − 4.9491 = 0.574 eV. The least direct gap is 0.574 eV, at Γ.

A semilocal functional tends to make gaps too narrow, so the levels were calculated again in the hybrid HSE06. A gap needs fewer k-points than a spectrum does. It was run at 500 eV on a 2×2×2 mesh, with the band edges' own points added at no weight where the mesh lacks them. r²SCAN was run first with the same settings and no rVV10, to give the starting orbitals and a gap to compare with.

```
 k-point     1 :       0.0000    0.0000    0.0000
  band No.  band energies     occupation
    208       4.8623      2.00000
    209       4.9786      2.00000
    210       5.5615      0.00000
    211       6.0084      0.00000
```

Its gap is 5.5615 − 4.9786 = 0.583 eV, and its least direct gap among these few points 0.583 eV. The hybrid then took these settings and cycles.

```
ENCUT = 500
NBANDS = 228
GGA = PE
LHFCALC = True
HFSCREEN = 0.20787
PRECFOCK = Fast
```

```
       N       E                     dE             d eps       ncg     rms          rms(c)
DAV:   1    -0.337379096993E+03   -0.33738E+03   -0.10859E+01  6612   0.275E+01    0.786E+01
DAV:   2    -0.337012800397E+03    0.36630E+00   -0.42150E+00  5668   0.181E+01    0.840E+01
DAV:   3    -0.337091526783E+03   -0.78726E-01   -0.90940E-01  6608   0.531E+00    0.969E+01
DAV:   4    -0.337057805732E+03    0.33721E-01   -0.25280E-01  6724   0.452E+00    0.854E+01
DAV:   5    -0.337064165104E+03   -0.63594E-02   -0.54432E-02  6256   0.124E+00    0.737E+01
DAV:   6    -0.337055775918E+03    0.83892E-02   -0.77127E-03  3636   0.124E+00    0.592E+01
DAV:   7    -0.337054864525E+03    0.91139E-03   -0.80563E-03  4392   0.554E-01    0.482E+01
DAV:   8    -0.337053368018E+03    0.14965E-02   -0.13896E-03  2496   0.543E-01    0.375E+01
DAV:   9    -0.337052915931E+03    0.45209E-03   -0.15222E-03  2380   0.295E-01
   1 F= -.33705292E+03 E0= -.33705292E+03  d E =-.299413E-12
```

These are its levels at every point that was run.

```
 k-point     1 :       0.0000    0.0000    0.0000
  band No.  band energies     occupation
    208       3.9988      2.00000
    209       4.0956      2.00000
    210       5.7700      0.00000
    211       6.1035      0.00000
 k-point     2 :       0.5000    0.0000    0.0000
  band No.  band energies     occupation
    208       3.8916      2.00000
    209       3.9837      2.00000
    210       6.0835      0.00000
    211       6.2411      0.00000
 k-point     3 :       0.0000    0.5000    0.0000
  band No.  band energies     occupation
    208       3.8968      2.00000
    209       3.9788      2.00000
    210       6.0820      0.00000
    211       6.2394      0.00000
 k-point     4 :       0.5000    0.5000    0.0000
  band No.  band energies     occupation
    208       3.9935      2.00000
    209       3.9976      2.00000
    210       6.0151      0.00000
    211       6.2190      0.00000
 k-point     5 :       0.0000    0.0000    0.5000
  band No.  band energies     occupation
    208       3.8898      2.00000
    209       3.9006      2.00000
    210       6.1320      0.00000
    211       6.2421      0.00000
 k-point     6 :       0.5000    0.0000    0.5000
  band No.  band energies     occupation
    208       3.8860      2.00000
    209       3.9758      2.00000
    210       6.1306      0.00000
    211       6.2157      0.00000
 k-point     7 :       0.0000    0.5000    0.5000
  band No.  band energies     occupation
    208       3.8959      2.00000
    209       3.9660      2.00000
    210       6.1295      0.00000
    211       6.2124      0.00000
 k-point     8 :       0.5000    0.5000    0.5000
  band No.  band energies     occupation
    208       3.8733      2.00000
    209       3.8943      2.00000
    210       6.0412      0.00000
    211       6.3245      0.00000
```

The valence top lies at Γ and the conduction bottom at Γ, so the gap is 5.7700 − 4.0956 = 1.674 eV. Among these points the least direct gap is 1.674 eV, at Γ. At the same settings the hybrid thus changes the gap by +1.092 eV. Those settings, with no rVV10, a lower cutoff and fewer points, take the gap from r²SCAN+rVV10's 0.574 to 0.583 eV, which no error bar here covers. Against the gap of the spectrum's own bands, HSE06's lies 1.6744 − 0.5741 = 1.1003 eV higher. Moving all their empty levels up by that puts their least direct gap at 0.574 + 1.100 = 1.67 eV.

For an error bar both were run again on a 2×2×1 mesh. First r²SCAN, then HSE06:

```
 k-point     1 :       0.0000    0.0000    0.0000
  band No.  band energies     occupation
    208       4.8599      2.00000
    209       4.9785      2.00000
    210       5.5637      0.00000
    211       6.0044      0.00000
```

```
 k-point     1 :       0.0000    0.0000    0.0000
  band No.  band energies     occupation
    208       3.9917      2.00000
    209       4.0917      2.00000
    210       5.7779      0.00000
    211       6.1094      0.00000
```

Here the gaps are 5.5637 − 4.9785 = 0.585 eV and 5.7779 − 4.0917 = 1.686 eV, so the hybrid's change is +1.101 eV. HSE06's gaps on the two meshes differ by |1.6744 − 1.6862| = 0.0118 eV.

Spin–orbit coupling was left out, since no p, d or f shell of arsenic or a heavier element makes up 5% of either band edge.

#### Which transitions are allowed

A transition's oscillator strength along an axis is f = ΔE |r|² / (ħ²/2m), with r the dipole between its two states, read from VASP's file WAVEDER. It is added up over degenerate levels, for one spin. ħ²/2m is 3.810 eV Å². Here and below, physical constants are CODATA's. V1 is the highest filled band and C1 the lowest empty one. Here a transition counts as allowed if f reaches 0.05 along some axis, as forbidden if it stays under 0.001, and as weak in between. These are the lowest at the points of the further run, among those from at most the 11 highest filled bands to at most the 7 lowest empty ones, with r²SCAN+rVV10's own energies.

At Γ:

| ΔE (eV) | From | To | r² along x, y, z (Å²) | f along x | f along y | f along z | Kind |
| --- | --- | --- | --- | --- | --- | --- | --- |
| 0.574 | V1 (Cu d 78% and O p 18%) | C1 (Cu d 55%, O p 15% and O s 12%) | 0.0022, 0.0013, 0.1525 | 0.0003 | 0.0002 | 0.0230 | weak |
| 0.689 | V2 (Cu d 76% and O p 19%) | C1 (Cu d 55%, O p 15% and O s 12%) | 0.0091, 0.0294, 0.1868 | 0.0016 | 0.0053 | 0.0338 | weak |
| 0.800 | V3 (Cu d 80% and O p 13%) | C1 (Cu d 55%, O p 15% and O s 12%) | 0.2910, 0.1077, 0.0028 | 0.0611 | 0.0226 | 0.0006 | allowed |
| 0.851 | V4 (Cu d 81% and O p 15%) | C1 (Cu d 55%, O p 15% and O s 12%) | 0.0158, 0.0899, 0.2986 | 0.0035 | 0.0201 | 0.0667 | allowed |
| 0.929 | V5 (Cu d 82% and O p 11%) | C1 (Cu d 55%, O p 15% and O s 12%) | 0.0258, 0.0143, 0.0001 | 0.0063 | 0.0035 | 0.0000 | weak |
| 0.963 | V6 (Cu d 85%) | C1 (Cu d 55%, O p 15% and O s 12%) | 0.0018, 0.0034, 0.0481 | 0.0005 | 0.0009 | 0.0121 | weak |
| 0.969 | V7 (Cu d 80% and O p 14%) | C1 (Cu d 55%, O p 15% and O s 12%) | 0.0012, 0.0056, 0.0910 | 0.0003 | 0.0014 | 0.0232 | weak |
| 1.035 | V1 (Cu d 78% and O p 18%) | C2 (V d 66% and O p 14%) | 0.0011, 0.0023, 0.0511 | 0.0003 | 0.0006 | 0.0139 | weak |
| 1.059 | V8 (Cu d 80% and O p 12%) | C1 (Cu d 55%, O p 15% and O s 12%) | 0.0358, 0.0150, 0.0005 | 0.0099 | 0.0042 | 0.0001 | weak |
| 1.149 | V9 (Cu d 82% and O p 11%) | C1 (Cu d 55%, O p 15% and O s 12%) | 0.0129, 0.0030, 0.0014 | 0.0039 | 0.0009 | 0.0004 | weak |
| 1.150 | V2 (Cu d 76% and O p 19%) | C2 (V d 66% and O p 14%) | 0.0301, 0.0387, 0.0097 | 0.0091 | 0.0117 | 0.0029 | weak |
| 1.202 | V1 (Cu d 78% and O p 18%) | C3 (V d 63%, O p 15% and Cu d 12%) | 0.1603, 0.3138, 0.0106 | 0.0506 | 0.0989 | 0.0034 | allowed |

The lowest transition, at Γ, goes from Cu d 78% and O p 18% to Cu d 55%, O p 15% and O s 12%. It is weak, with f = 0.023 along z. The lowest allowed one at the points listed lies 0.226 eV higher, at Γ.

#### The spectrum

These are rows of VASP's imaginary part, every 0.1 eV and then every 0.5, on the 3×3×3 mesh, from just under the gap, before any shift.

```
  frequency dependent IMAGINARY DIELECTRIC FUNCTION (independent particle, no local field effects) density-density
     E(ev)      X         Y         Z
    0.300000    0.000011    0.000007    0.000042
    0.400000    0.000056    0.000036    0.003217
    0.500000    0.000677    0.000711    0.040443
    0.600000    0.005063    0.007340    0.099133
    0.700000    0.056184    0.038840    0.118965
    0.800000    0.209219    0.152102    0.235600
    0.900000    0.377233    0.317391    0.611759
    1.000000    0.957577    0.782241    1.614133
    1.100000    1.912509    1.621233    2.411673
    1.200000    2.582664    2.238830    2.620487
    1.300000    3.699418    3.295863    3.509436
    1.400000    4.290293    3.878983    5.324214
    1.500000    4.824239    4.211982    6.777996
    1.600000    5.250496    4.386024    6.659708
    1.700000    4.378184    3.750619    5.899514
    1.800000    3.452229    3.004505    5.896722
    1.900000    3.428093    2.980795    5.654416
    2.000000    3.831569    3.557764    5.965492
    2.100000    3.956433    3.597425    5.095790
    2.200000    4.439885    3.833076    4.623241
    2.300000    4.795208    4.459974    4.324766
    2.400000    5.187465    5.175807    4.402902
    2.500000    5.065993    5.431899    4.341914
    2.600000    5.546734    5.866042    4.253598
    2.700000    5.707040    5.543157    4.093547
    2.800000    5.694779    5.530813    4.166100
    2.900000    5.947673    5.798589    4.086488
    3.000000    6.009172    6.016325    4.284899
    3.100000    5.532841    5.798417    4.409740
    3.200000    5.424211    5.848402    4.332840
    3.300000    5.195464    5.562267    3.995566
    3.400000    5.130203    5.299531    3.592003
    3.500000    5.179583    5.251591    3.430416
    3.600000    5.068593    5.093478    3.395751
    3.700000    4.765005    4.789375    3.250563
    3.800000    4.832420    4.869766    3.227956
    3.900000    4.710692    4.804851    3.277377
    4.000000    4.641002    4.657833    3.361148
    4.100000    4.352704    4.467211    3.538824
    4.200000    4.208319    4.536972    3.438598
    4.300000    3.871733    4.261479    3.158239
    4.400000    3.538337    3.833109    2.994427
    4.500000    3.337060    3.574820    2.882505
    4.600000    3.187718    3.451225    2.835361
    4.700000    2.917868    3.168888    2.498442
    4.800000    2.762582    2.929706    2.298699
    4.900000    2.661516    2.915802    2.175829
    5.000000    2.766728    3.040791    2.227984
    5.100000    2.749029    2.943447    2.335545
    5.200000    2.566262    2.621263    2.431049
    5.300000    2.563693    2.618981    2.403292
    5.400000    2.483731    2.696114    2.734438
    5.500000    2.432037    2.641407    2.938815
    5.600000    2.441773    2.687208    3.064355
    5.700000    2.482583    2.760082    3.006341
    5.800000    2.513272    2.763627    2.824338
    5.900000    2.608078    2.806605    2.975324
    6.000000    2.597214    2.800593    3.029134
    6.100000    2.609443    2.703964    3.055124
    6.200000    2.664663    2.708848    3.193824
    6.300000    2.590562    2.610570    3.349856
    6.400000    2.688625    2.662007    3.350936
    6.500000    2.746429    2.729614    3.232216
    6.600000    2.966026    2.884499    3.379080
    6.700000    2.864577    2.834656    3.579737
    6.800000    2.801952    2.879881    3.858679
    6.900000    2.888551    2.990654    3.765372
    7.000000    2.981655    3.036184    3.569502
    7.100000    3.134462    3.147028    3.579041
    7.200000    3.233393    3.161371    3.591055
    7.300000    3.267289    3.196303    3.633563
    7.400000    3.312543    3.250371    3.805129
    7.500000    3.449588    3.368413    3.994242
    7.600000    3.532628    3.404337    3.988643
    7.700000    3.641872    3.538196    3.877032
    7.800000    3.639980    3.596355    3.913043
    7.900000    3.560442    3.508335    3.932170
    8.000000    3.521288    3.474861    3.914993
    8.100000    3.707438    3.586901    3.905590
    8.200000    3.757377    3.631400    3.738486
    8.300000    3.675005    3.599558    3.652601
    8.400000    3.763883    3.637198    3.596910
    8.500000    3.772616    3.610261    3.522118
    8.600000    3.640038    3.463842    3.496158
    8.700000    3.488420    3.318161    3.393104
    8.800000    3.370935    3.224154    3.327252
    8.900000    3.338076    3.231783    3.295675
    9.000000    3.309695    3.160055    3.212886
    9.100000    3.371275    3.192600    3.319655
    9.200000    3.375814    3.203492    3.383902
    9.300000    3.418605    3.292941    3.369171
    9.400000    3.420650    3.304728    3.456005
    9.500000    3.294217    3.212835    3.729804
    9.600000    3.156569    3.150766    3.957568
    9.700000    3.097840    3.152518    3.959874
    9.800000    3.037129    3.109152    3.727176
    9.900000    3.091843    3.110281    3.484588
   10.000000    3.118201    3.099742    3.456290
   10.100000    3.225900    3.215768    3.394575
   10.200000    3.205604    3.238452    3.264225
   10.300000    3.096437    3.189903    3.212240
   10.400000    3.128184    3.248841    3.222170
   10.500000    3.121898    3.248058    3.157920
   11.000000    2.950349    2.921563    2.760445
   11.500000    2.865955    2.873412    3.009202
   12.000000    2.429608    2.407952    2.728120
   12.500000    2.246234    2.225750    2.571502
   13.000000    2.125324    2.172344    2.433269
   13.500000    2.237100    2.319572    2.213119
   14.000000    2.111372    2.080456    2.069997
   14.500000    2.013570    1.954303    1.885882
   15.000000    1.812364    1.750875    1.814878
   15.500000    1.690714    1.687170    1.761925
   16.000000    1.780084    1.796179    1.635320
   16.500000    1.604095    1.609039    1.516951
   17.000000    1.512531    1.491779    1.502124
   17.500000    1.443245    1.440062    1.382549
   18.000000    1.371341    1.352187    1.360741
   18.500000    1.233663    1.193461    1.260351
   19.000000    1.220403    1.148203    1.210319
   19.500000    1.130098    1.097244    1.174593
   20.000000    0.998694    0.989337    1.032924
   20.500000    0.925121    0.952195    1.001584
   21.000000    0.838162    0.869353    0.935323
   21.500000    0.839281    0.855584    0.900711
   22.000000    0.775218    0.807104    0.820719
   22.500000    0.751578    0.771301    0.782193
   23.000000    0.715796    0.730797    0.782919
   23.500000    0.677743    0.710371    0.737321
```

Every transition under 30 eV was moved up by the 1.100 eV that brings the gap to HSE06's, with its dipole kept, and ε₁ was found again. That takes the mean static permittivity from 7.77 to 6.08, with principal values from 5.75 to 6.33.

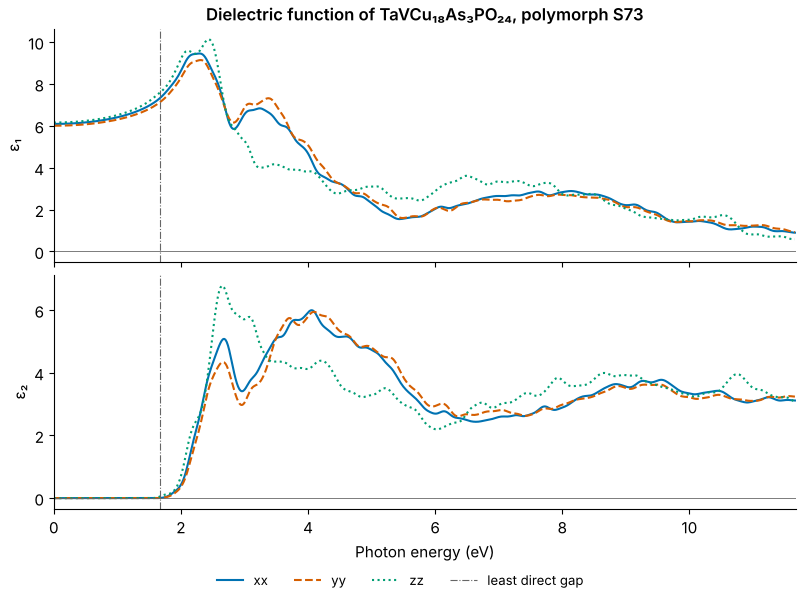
The real (top) and imaginary (bottom) diagonal parts of the dielectric tensor from independent transitions in r²SCAN+rVV10, moved up by 1.10 eV to HSE06's gap, smoothed by 0.05 eV.

The table gives the tensor that results, in the axes above, each value as a mean over 0.02 eV. The complex index is n + ik = √ε, the absorption coefficient is α = 4πk/λ, and the reflectance face on is |(√ε − 1)/(√ε + 1)|². In the table n, k and α are those of the mean of the tensor's diagonal, and R is the mean over its three principal polarisations.

| Energy (eV) | ε₁ xx | ε₁ yy | ε₁ zz | ε₁ xy | ε₁ xz | ε₁ yz | ε₂ xx | ε₂ yy | ε₂ zz | ε₂ xy | ε₂ xz | ε₂ yz | n | k | α (1/µm) | R (%) |
| --- | --- | --- | --- | --- | --- | --- | --- | --- | --- | --- | --- | --- | --- | --- | --- | --- |
| 0.0 | 6.09 | 6.00 | 6.16 | -0.12 | -0.16 | -0.21 | 0.00 | 0.00 | 0.00 | 0.00 | 0.00 | 0.00 | 2.467 | 0.000 | 0.00 | 17.9 |
| 0.5 | 6.16 | 6.07 | 6.24 | -0.13 | -0.16 | -0.22 | 0.00 | 0.00 | 0.00 | 0.00 | 0.00 | 0.00 | 2.481 | 0.000 | 0.00 | 18.1 |
| 0.7 | 6.24 | 6.14 | 6.32 | -0.13 | -0.17 | -0.23 | 0.00 | 0.00 | 0.00 | 0.00 | 0.00 | 0.00 | 2.496 | 0.000 | 0.00 | 18.3 |
| 0.8 | 6.28 | 6.18 | 6.37 | -0.14 | -0.17 | -0.23 | 0.00 | 0.00 | 0.00 | 0.00 | 0.00 | 0.00 | 2.506 | 0.000 | 0.00 | 18.4 |
| 0.9 | 6.34 | 6.24 | 6.44 | -0.14 | -0.18 | -0.24 | 0.00 | 0.00 | 0.00 | 0.00 | 0.00 | 0.00 | 2.518 | 0.000 | 0.00 | 18.6 |
| 1.0 | 6.41 | 6.30 | 6.51 | -0.15 | -0.19 | -0.25 | 0.00 | 0.00 | 0.00 | 0.00 | 0.00 | 0.00 | 2.531 | 0.000 | 0.00 | 18.8 |
| 1.1 | 6.48 | 6.37 | 6.60 | -0.16 | -0.19 | -0.26 | 0.00 | 0.00 | 0.00 | 0.00 | 0.00 | 0.00 | 2.547 | 0.000 | 0.00 | 19.0 |
| 1.2 | 6.58 | 6.45 | 6.71 | -0.17 | -0.20 | -0.27 | 0.00 | 0.00 | 0.00 | 0.00 | 0.00 | 0.00 | 2.565 | 0.000 | 0.00 | 19.3 |
| 1.3 | 6.68 | 6.55 | 6.83 | -0.18 | -0.21 | -0.28 | 0.00 | 0.00 | 0.00 | 0.00 | 0.00 | 0.00 | 2.586 | 0.000 | 0.00 | 19.5 |
| 1.4 | 6.81 | 6.67 | 6.98 | -0.20 | -0.23 | -0.30 | 0.00 | 0.00 | 0.00 | 0.00 | 0.00 | 0.00 | 2.611 | 0.000 | 0.00 | 19.9 |
| 1.5 | 6.96 | 6.80 | 7.17 | -0.21 | -0.24 | -0.32 | 0.00 | 0.00 | 0.00 | 0.00 | 0.00 | 0.00 | 2.642 | 0.000 | 0.00 | 20.3 |
| 1.6 | 7.15 | 6.97 | 7.41 | -0.24 | -0.27 | -0.34 | 0.00 | 0.00 | 0.00 | 0.00 | 0.00 | 0.00 | 2.680 | 0.000 | 0.00 | 20.8 |
| 1.7 | 7.40 | 7.19 | 7.66 | -0.28 | -0.29 | -0.37 | 0.01 | 0.01 | 0.11 | 0.00 | 0.00 | 0.01 | 2.723 | 0.007 | 0.13 | 21.4 |
| 1.8 | 7.73 | 7.48 | 7.98 | -0.34 | -0.35 | -0.45 | 0.06 | 0.04 | 0.12 | -0.02 | 0.01 | 0.03 | 2.780 | 0.013 | 0.23 | 22.1 |
| 1.9 | 8.11 | 7.84 | 8.52 | -0.37 | -0.42 | -0.56 | 0.21 | 0.15 | 0.23 | -0.07 | -0.03 | -0.04 | 2.856 | 0.034 | 0.65 | 23.1 |
| 2.0 | 8.60 | 8.27 | 9.22 | -0.45 | -0.50 | -0.64 | 0.37 | 0.32 | 0.62 | -0.08 | -0.10 | -0.14 | 2.950 | 0.074 | 1.51 | 24.3 |
| 2.1 | 9.27 | 8.85 | 9.69 | -0.53 | -0.54 | -0.67 | 0.95 | 0.79 | 1.64 | -0.23 | -0.27 | -0.32 | 3.051 | 0.185 | 3.93 | 25.7 |
| 2.2 | 9.44 | 9.07 | 9.40 | -0.47 | -0.45 | -0.59 | 1.91 | 1.59 | 2.39 | -0.36 | -0.38 | -0.44 | 3.067 | 0.320 | 7.13 | 26.2 |
| 2.3 | 9.49 | 9.17 | 9.54 | -0.50 | -0.38 | -0.51 | 2.60 | 2.23 | 2.61 | -0.45 | -0.44 | -0.51 | 3.092 | 0.401 | 9.34 | 26.8 |
| 2.4 | 9.24 | 9.01 | 10.16 | -0.33 | -0.34 | -0.48 | 3.70 | 3.27 | 3.48 | -0.57 | -0.44 | -0.50 | 3.127 | 0.557 | 13.55 | 27.8 |
| 2.5 | 8.59 | 8.32 | 10.08 | -0.43 | -0.41 | -0.62 | 4.30 | 3.86 | 5.27 | -0.48 | -0.52 | -0.58 | 3.086 | 0.726 | 18.39 | 28.2 |
| 2.6 | 7.94 | 7.69 | 8.57 | -0.54 | -0.27 | -0.54 | 4.87 | 4.27 | 6.80 | -0.87 | -0.83 | -1.09 | 2.977 | 0.893 | 23.52 | 28.2 |
| 2.7 | 6.77 | 6.76 | 6.62 | -0.09 | 0.13 | 0.11 | 5.23 | 4.41 | 6.73 | -1.30 | -0.75 | -1.12 | 2.772 | 0.984 | 26.93 | 27.2 |
| 2.8 | 5.73 | 6.07 | 5.99 | 0.54 | 0.16 | 0.25 | 4.34 | 3.72 | 5.92 | -0.99 | -0.56 | -0.72 | 2.596 | 0.897 | 25.47 | 24.8 |
| 2.9 | 5.99 | 6.27 | 5.63 | 0.48 | 0.23 | 0.21 | 3.46 | 3.02 | 5.90 | -0.61 | -0.47 | -0.56 | 2.570 | 0.802 | 23.59 | 23.7 |
| 3.0 | 6.63 | 6.95 | 5.31 | 0.45 | 0.11 | 0.00 | 3.38 | 2.95 | 5.59 | -0.53 | -0.40 | -0.53 | 2.621 | 0.758 | 23.05 | 24.0 |
| 3.1 | 6.74 | 7.07 | 4.71 | 0.41 | 0.21 | 0.13 | 3.83 | 3.56 | 5.95 | -0.41 | -0.54 | -0.87 | 2.625 | 0.847 | 26.61 | 25.0 |
| 3.2 | 6.84 | 6.99 | 3.94 | 0.21 | 0.36 | 0.52 | 3.96 | 3.58 | 5.10 | -0.54 | -0.43 | -0.72 | 2.568 | 0.821 | 26.62 | 24.3 |
| 3.3 | 6.79 | 7.25 | 4.01 | 0.59 | 0.44 | 0.60 | 4.48 | 3.88 | 4.66 | -0.88 | -0.31 | -0.45 | 2.592 | 0.837 | 27.99 | 24.5 |
| 3.4 | 6.62 | 7.38 | 4.11 | 1.07 | 0.42 | 0.56 | 4.76 | 4.47 | 4.32 | -0.47 | -0.08 | -0.18 | 2.605 | 0.867 | 29.87 | 24.6 |
| 3.5 | 6.24 | 6.97 | 4.18 | 1.03 | 0.22 | 0.30 | 5.18 | 5.19 | 4.39 | -0.03 | -0.04 | -0.10 | 2.589 | 0.950 | 33.71 | 25.0 |
| 3.6 | 5.97 | 6.54 | 4.07 | 0.83 | 0.23 | 0.31 | 5.09 | 5.44 | 4.34 | 0.45 | -0.07 | -0.17 | 2.545 | 0.974 | 35.53 | 24.6 |
| 3.7 | 5.91 | 5.91 | 3.88 | 0.09 | 0.14 | 0.23 | 5.55 | 5.85 | 4.26 | 0.39 | -0.01 | -0.06 | 2.512 | 1.040 | 38.98 | 25.0 |
| 3.8 | 5.27 | 5.34 | 3.93 | 0.19 | 0.06 | 0.09 | 5.71 | 5.53 | 4.11 | -0.19 | -0.08 | -0.15 | 2.439 | 1.049 | 40.40 | 24.4 |
| 3.9 | 5.05 | 5.34 | 3.85 | 0.39 | 0.07 | 0.14 | 5.69 | 5.54 | 4.18 | -0.14 | -0.16 | -0.27 | 2.423 | 1.060 | 41.90 | 24.4 |
| 4.0 | 4.74 | 5.13 | 3.82 | 0.53 | 0.08 | 0.16 | 5.94 | 5.79 | 4.08 | -0.21 | -0.18 | -0.22 | 2.401 | 1.097 | 44.49 | 24.7 |
| 4.1 | 3.99 | 4.55 | 3.82 | 0.81 | 0.11 | 0.12 | 6.03 | 6.01 | 4.29 | 0.02 | -0.23 | -0.30 | 2.339 | 1.163 | 48.34 | 25.2 |
| 4.2 | 3.61 | 4.15 | 3.47 | 0.70 | 0.16 | 0.20 | 5.54 | 5.80 | 4.41 | 0.43 | -0.27 | -0.40 | 2.258 | 1.163 | 49.50 | 24.5 |
| 4.3 | 3.49 | 3.80 | 3.08 | 0.38 | 0.29 | 0.40 | 5.41 | 5.83 | 4.32 | 0.57 | -0.26 | -0.42 | 2.201 | 1.178 | 51.34 | 24.2 |
| 4.4 | 3.30 | 3.37 | 2.78 | 0.11 | 0.33 | 0.48 | 5.19 | 5.57 | 4.00 | 0.49 | -0.13 | -0.22 | 2.120 | 1.160 | 51.74 | 23.4 |
| 4.5 | 3.27 | 3.23 | 2.76 | -0.04 | 0.27 | 0.39 | 5.13 | 5.31 | 3.60 | 0.28 | -0.09 | -0.14 | 2.085 | 1.122 | 51.19 | 22.5 |
| 4.6 | 3.07 | 3.10 | 2.91 | 0.02 | 0.27 | 0.39 | 5.18 | 5.24 | 3.43 | 0.10 | -0.10 | -0.19 | 2.067 | 1.117 | 52.06 | 22.3 |
| 4.7 | 2.71 | 2.80 | 2.93 | 0.10 | 0.29 | 0.46 | 5.07 | 5.09 | 3.39 | 0.03 | -0.11 | -0.18 | 2.017 | 1.120 | 53.34 | 22.1 |
| 4.8 | 2.65 | 2.79 | 2.94 | 0.18 | 0.38 | 0.59 | 4.76 | 4.79 | 3.24 | 0.02 | -0.09 | -0.12 | 1.986 | 1.073 | 52.22 | 21.2 |
| 4.9 | 2.56 | 2.77 | 3.11 | 0.28 | 0.43 | 0.64 | 4.84 | 4.87 | 3.23 | 0.05 | 0.06 | 0.13 | 1.995 | 1.081 | 53.70 | 21.4 |
| 5.0 | 2.30 | 2.47 | 3.08 | 0.20 | 0.30 | 0.43 | 4.72 | 4.82 | 3.29 | 0.13 | 0.20 | 0.30 | 1.953 | 1.095 | 55.49 | 21.3 |
| 5.1 | 2.08 | 2.30 | 3.14 | 0.30 | 0.18 | 0.26 | 4.64 | 4.65 | 3.36 | -0.03 | 0.14 | 0.23 | 1.925 | 1.095 | 56.61 | 21.3 |
| 5.2 | 1.84 | 2.21 | 2.92 | 0.51 | 0.20 | 0.28 | 4.35 | 4.47 | 3.55 | 0.14 | 0.08 | 0.13 | 1.878 | 1.098 | 57.87 | 21.1 |
| 5.3 | 1.73 | 2.06 | 2.62 | 0.46 | 0.25 | 0.34 | 4.19 | 4.53 | 3.43 | 0.44 | 0.13 | 0.18 | 1.832 | 1.105 | 59.38 | 20.9 |
| 5.4 | 1.53 | 1.65 | 2.50 | 0.20 | 0.23 | 0.32 | 3.87 | 4.27 | 3.15 | 0.52 | 0.19 | 0.28 | 1.747 | 1.077 | 58.96 | 19.8 |
| 5.5 | 1.57 | 1.58 | 2.54 | 0.05 | 0.17 | 0.23 | 3.54 | 3.84 | 3.00 | 0.43 | 0.26 | 0.37 | 1.709 | 1.012 | 56.39 | 18.3 |
| 5.6 | 1.63 | 1.66 | 2.56 | 0.03 | 0.08 | 0.10 | 3.34 | 3.57 | 2.89 | 0.35 | 0.25 | 0.35 | 1.696 | 0.963 | 54.66 | 17.3 |
| 5.7 | 1.65 | 1.70 | 2.46 | 0.03 | 0.04 | 0.06 | 3.18 | 3.45 | 2.84 | 0.34 | 0.24 | 0.33 | 1.679 | 0.940 | 54.28 | 16.8 |
| 5.8 | 1.68 | 1.64 | 2.42 | -0.04 | -0.03 | -0.03 | 2.92 | 3.18 | 2.49 | 0.31 | 0.23 | 0.33 | 1.637 | 0.875 | 51.45 | 15.3 |
| 5.9 | 1.87 | 1.87 | 2.65 | 0.02 | -0.08 | -0.12 | 2.76 | 2.92 | 2.29 | 0.22 | 0.18 | 0.27 | 1.664 | 0.798 | 47.74 | 14.2 |
| 6.0 | 2.03 | 2.08 | 2.87 | 0.07 | -0.11 | -0.16 | 2.67 | 2.93 | 2.18 | 0.35 | 0.12 | 0.17 | 1.705 | 0.760 | 46.21 | 13.9 |
| 6.1 | 2.18 | 2.10 | 3.14 | -0.11 | -0.11 | -0.16 | 2.78 | 3.05 | 2.23 | 0.37 | 0.08 | 0.12 | 1.750 | 0.767 | 47.43 | 14.5 |
| 6.2 | 2.04 | 1.91 | 3.26 | -0.18 | -0.13 | -0.19 | 2.74 | 2.93 | 2.33 | 0.25 | 0.02 | 0.03 | 1.731 | 0.771 | 48.42 | 14.6 |
| 6.3 | 2.14 | 2.01 | 3.33 | -0.15 | -0.08 | -0.13 | 2.56 | 2.62 | 2.43 | 0.07 | -0.02 | -0.04 | 1.739 | 0.729 | 46.54 | 13.8 |
| 6.4 | 2.23 | 2.29 | 3.49 | 0.09 | -0.10 | -0.15 | 2.56 | 2.61 | 2.41 | 0.08 | -0.03 | -0.05 | 1.781 | 0.709 | 45.98 | 13.8 |
| 6.5 | 2.27 | 2.31 | 3.66 | 0.06 | -0.09 | -0.13 | 2.48 | 2.70 | 2.73 | 0.28 | -0.15 | -0.22 | 1.811 | 0.729 | 48.00 | 14.2 |
| 6.6 | 2.38 | 2.38 | 3.50 | 0.00 | 0.07 | 0.09 | 2.44 | 2.64 | 2.93 | 0.26 | -0.19 | -0.29 | 1.815 | 0.735 | 49.18 | 14.3 |
| 6.7 | 2.50 | 2.48 | 3.40 | 0.00 | 0.17 | 0.25 | 2.44 | 2.69 | 3.05 | 0.33 | -0.09 | -0.15 | 1.830 | 0.745 | 50.59 | 14.6 |
| 6.8 | 2.57 | 2.49 | 3.16 | -0.09 | 0.14 | 0.21 | 2.49 | 2.77 | 3.02 | 0.39 | -0.02 | -0.03 | 1.821 | 0.758 | 52.25 | 14.7 |
| 6.9 | 2.63 | 2.46 | 3.26 | -0.22 | 0.16 | 0.22 | 2.52 | 2.77 | 2.83 | 0.36 | -0.01 | -0.03 | 1.825 | 0.741 | 51.83 | 14.6 |
| 7.0 | 2.66 | 2.48 | 3.37 | -0.26 | 0.19 | 0.28 | 2.60 | 2.80 | 2.99 | 0.28 | 0.04 | 0.05 | 1.847 | 0.757 | 53.73 | 15.0 |
| 7.1 | 2.63 | 2.39 | 3.29 | -0.32 | 0.17 | 0.23 | 2.61 | 2.81 | 3.05 | 0.25 | 0.12 | 0.17 | 1.834 | 0.769 | 55.35 | 15.1 |
| 7.2 | 2.70 | 2.41 | 3.33 | -0.35 | 0.12 | 0.17 | 2.61 | 2.70 | 3.04 | 0.11 | 0.15 | 0.21 | 1.841 | 0.757 | 55.26 | 14.9 |
| 7.3 | 2.66 | 2.43 | 3.39 | -0.28 | 0.07 | 0.09 | 2.67 | 2.71 | 3.19 | 0.08 | 0.19 | 0.25 | 1.849 | 0.771 | 57.07 | 15.1 |
| 7.4 | 2.73 | 2.50 | 3.29 | -0.30 | -0.02 | -0.02 | 2.59 | 2.61 | 3.35 | 0.03 | 0.16 | 0.20 | 1.853 | 0.769 | 57.65 | 15.1 |
| 7.5 | 2.80 | 2.63 | 3.10 | -0.21 | -0.01 | 0.01 | 2.68 | 2.66 | 3.36 | -0.03 | 0.10 | 0.14 | 1.858 | 0.780 | 59.30 | 15.3 |
| 7.6 | 2.88 | 2.71 | 3.15 | -0.21 | 0.02 | 0.03 | 2.75 | 2.73 | 3.23 | 0.00 | 0.10 | 0.14 | 1.875 | 0.774 | 59.65 | 15.4 |
| 7.7 | 2.80 | 2.68 | 3.28 | -0.17 | 0.03 | 0.05 | 2.96 | 2.88 | 3.36 | -0.08 | 0.15 | 0.20 | 1.892 | 0.811 | 63.29 | 16.1 |
| 7.8 | 2.64 | 2.62 | 3.30 | -0.04 | -0.05 | -0.04 | 2.86 | 2.83 | 3.57 | -0.04 | 0.19 | 0.28 | 1.878 | 0.822 | 65.00 | 16.1 |
| 7.9 | 2.78 | 2.73 | 3.07 | -0.04 | -0.13 | -0.18 | 2.80 | 2.88 | 3.88 | 0.12 | 0.16 | 0.23 | 1.890 | 0.843 | 67.52 | 16.5 |
| 8.0 | 2.83 | 2.69 | 2.69 | -0.19 | -0.17 | -0.23 | 2.89 | 2.99 | 3.77 | 0.17 | 0.07 | 0.11 | 1.866 | 0.863 | 69.96 | 16.7 |
| 8.1 | 2.89 | 2.70 | 2.67 | -0.27 | -0.16 | -0.22 | 2.98 | 3.03 | 3.57 | 0.08 | 0.01 | 0.02 | 1.867 | 0.855 | 70.21 | 16.6 |
| 8.2 | 2.88 | 2.66 | 2.73 | -0.28 | -0.11 | -0.15 | 3.14 | 3.14 | 3.58 | 0.02 | -0.04 | -0.06 | 1.876 | 0.876 | 72.78 | 17.0 |
| 8.3 | 2.80 | 2.60 | 2.70 | -0.27 | -0.07 | -0.10 | 3.24 | 3.17 | 3.59 | -0.09 | -0.02 | -0.01 | 1.869 | 0.892 | 75.01 | 17.2 |
| 8.4 | 2.71 | 2.58 | 2.74 | -0.18 | -0.09 | -0.14 | 3.26 | 3.20 | 3.63 | -0.09 | -0.06 | -0.07 | 1.867 | 0.900 | 76.67 | 17.3 |
| 8.5 | 2.73 | 2.58 | 2.76 | -0.19 | -0.01 | -0.03 | 3.30 | 3.25 | 3.79 | -0.09 | -0.06 | -0.10 | 1.880 | 0.917 | 78.98 | 17.7 |
| 8.6 | 2.70 | 2.55 | 2.59 | -0.17 | -0.02 | -0.03 | 3.45 | 3.36 | 3.99 | -0.10 | -0.01 | -0.02 | 1.878 | 0.958 | 83.51 | 18.3 |
| 8.7 | 2.60 | 2.49 | 2.33 | -0.14 | -0.05 | -0.06 | 3.54 | 3.41 | 4.00 | -0.14 | -0.03 | -0.05 | 1.854 | 0.984 | 86.76 | 18.6 |
| 8.8 | 2.46 | 2.42 | 2.21 | -0.07 | -0.05 | -0.07 | 3.64 | 3.55 | 3.88 | -0.12 | -0.04 | -0.05 | 1.836 | 1.005 | 89.64 | 18.9 |
| 8.9 | 2.28 | 2.23 | 2.20 | -0.08 | -0.04 | -0.07 | 3.63 | 3.59 | 3.92 | -0.04 | -0.10 | -0.14 | 1.813 | 1.024 | 92.40 | 19.1 |
| 9.0 | 2.19 | 2.10 | 2.02 | -0.13 | 0.05 | 0.06 | 3.56 | 3.51 | 3.93 | -0.06 | -0.10 | -0.16 | 1.779 | 1.030 | 93.95 | 19.0 |
| 9.1 | 2.25 | 2.13 | 1.96 | -0.15 | 0.07 | 0.11 | 3.52 | 3.47 | 3.91 | -0.06 | -0.03 | -0.07 | 1.777 | 1.023 | 94.36 | 18.9 |
| 9.2 | 2.22 | 2.09 | 1.73 | -0.17 | 0.05 | 0.09 | 3.72 | 3.59 | 3.91 | -0.14 | -0.02 | -0.03 | 1.770 | 1.057 | 98.53 | 19.5 |
| 9.3 | 1.98 | 1.93 | 1.64 | -0.09 | 0.06 | 0.09 | 3.75 | 3.63 | 3.72 | -0.14 | 0.00 | 0.00 | 1.731 | 1.070 | 100.81 | 19.5 |
| 9.4 | 1.91 | 1.83 | 1.63 | -0.13 | 0.04 | 0.06 | 3.67 | 3.60 | 3.66 | -0.10 | 0.02 | 0.02 | 1.711 | 1.065 | 101.49 | 19.4 |
| 9.5 | 1.86 | 1.74 | 1.57 | -0.15 | 0.02 | 0.04 | 3.76 | 3.63 | 3.60 | -0.18 | 0.01 | 0.01 | 1.699 | 1.079 | 103.85 | 19.6 |
| 9.6 | 1.62 | 1.54 | 1.56 | -0.10 | 0.04 | 0.06 | 3.78 | 3.61 | 3.52 | -0.22 | -0.01 | -0.03 | 1.664 | 1.094 | 106.43 | 19.7 |
| 9.7 | 1.45 | 1.42 | 1.51 | -0.04 | 0.06 | 0.11 | 3.64 | 3.46 | 3.49 | -0.24 | 0.03 | 0.03 | 1.625 | 1.085 | 106.71 | 19.4 |
| 9.8 | 1.38 | 1.39 | 1.48 | 0.02 | 0.03 | 0.06 | 3.49 | 3.32 | 3.40 | -0.20 | 0.03 | 0.06 | 1.597 | 1.065 | 105.82 | 18.9 |
| 9.9 | 1.42 | 1.45 | 1.51 | 0.03 | 0.05 | 0.06 | 3.37 | 3.23 | 3.33 | -0.18 | 0.03 | 0.03 | 1.593 | 1.038 | 104.19 | 18.3 |
| 10.0 | 1.42 | 1.44 | 1.50 | 0.01 | 0.04 | 0.08 | 3.35 | 3.23 | 3.30 | -0.15 | 0.06 | 0.07 | 1.589 | 1.036 | 105.03 | 18.3 |
| 10.1 | 1.45 | 1.46 | 1.60 | 0.00 | 0.02 | 0.04 | 3.30 | 3.15 | 3.21 | -0.20 | 0.05 | 0.08 | 1.590 | 1.012 | 103.60 | 17.7 |
| 10.2 | 1.45 | 1.50 | 1.68 | 0.06 | 0.06 | 0.09 | 3.36 | 3.19 | 3.32 | -0.23 | 0.05 | 0.07 | 1.609 | 1.023 | 105.77 | 18.1 |
| 10.3 | 1.40 | 1.49 | 1.63 | 0.14 | 0.04 | 0.08 | 3.37 | 3.21 | 3.39 | -0.22 | 0.12 | 0.16 | 1.606 | 1.035 | 108.02 | 18.3 |
| 10.4 | 1.33 | 1.45 | 1.63 | 0.15 | -0.01 | 0.01 | 3.42 | 3.29 | 3.36 | -0.16 | 0.13 | 0.19 | 1.603 | 1.048 | 110.43 | 18.6 |
| 10.5 | 1.18 | 1.32 | 1.75 | 0.18 | -0.05 | -0.05 | 3.43 | 3.30 | 3.46 | -0.16 | 0.13 | 0.19 | 1.596 | 1.063 | 113.16 | 19.0 |
| 10.6 | 1.05 | 1.25 | 1.70 | 0.26 | -0.08 | -0.09 | 3.29 | 3.21 | 3.73 | -0.11 | 0.12 | 0.19 | 1.580 | 1.079 | 115.92 | 19.3 |
| 10.7 | 1.06 | 1.26 | 1.47 | 0.26 | -0.13 | -0.17 | 3.15 | 3.15 | 3.95 | 0.01 | 0.12 | 0.19 | 1.567 | 1.091 | 118.34 | 19.5 |
| 10.8 | 1.09 | 1.24 | 1.07 | 0.19 | -0.20 | -0.27 | 3.10 | 3.16 | 3.96 | 0.09 | 0.04 | 0.09 | 1.536 | 1.108 | 121.31 | 19.8 |
| 10.9 | 1.14 | 1.21 | 0.82 | 0.08 | -0.16 | -0.24 | 3.04 | 3.11 | 3.72 | 0.10 | -0.06 | -0.06 | 1.502 | 1.095 | 120.96 | 19.5 |
| 11.0 | 1.20 | 1.24 | 0.81 | 0.05 | -0.10 | -0.14 | 3.09 | 3.11 | 3.49 | 0.01 | -0.07 | -0.08 | 1.499 | 1.078 | 120.13 | 19.1 |
| 11.1 | 1.18 | 1.25 | 0.83 | 0.10 | -0.09 | -0.13 | 3.12 | 3.10 | 3.47 | -0.01 | -0.08 | -0.09 | 1.499 | 1.078 | 121.28 | 19.1 |
| 11.2 | 1.15 | 1.26 | 0.70 | 0.13 | -0.04 | -0.07 | 3.23 | 3.21 | 3.39 | 0.00 | -0.10 | -0.13 | 1.495 | 1.096 | 124.38 | 19.5 |
| 11.3 | 0.98 | 1.12 | 0.71 | 0.17 | 0.00 | 0.00 | 3.21 | 3.24 | 3.26 | 0.04 | -0.05 | -0.06 | 1.468 | 1.102 | 126.24 | 19.7 |
| 11.4 | 0.96 | 1.08 | 0.72 | 0.15 | -0.05 | -0.08 | 3.10 | 3.20 | 3.21 | 0.12 | -0.03 | -0.02 | 1.454 | 1.090 | 125.99 | 19.4 |
| 11.5 | 0.98 | 1.06 | 0.71 | 0.11 | -0.04 | -0.07 | 3.14 | 3.25 | 3.23 | 0.15 | -0.07 | -0.09 | 1.459 | 1.099 | 128.13 | 19.6 |
| 11.6 | 0.90 | 0.94 | 0.57 | 0.04 | -0.01 | -0.03 | 3.12 | 3.25 | 3.15 | 0.18 | -0.06 | -0.08 | 1.428 | 1.112 | 130.77 | 20.0 |
| 12.0 | 0.71 | 0.57 | 0.51 | -0.19 | 0.04 | 0.06 | 2.99 | 3.04 | 2.91 | 0.05 | -0.02 | -0.04 | 1.349 | 1.105 | 134.42 | 20.0 |
| 12.5 | 0.34 | 0.33 | 0.84 | 0.03 | 0.08 | 0.10 | 2.99 | 2.98 | 2.96 | -0.02 | -0.05 | -0.05 | 1.327 | 1.121 | 142.08 | 20.6 |
| 13.0 | 0.24 | 0.22 | 0.32 | -0.03 | 0.00 | 0.01 | 2.47 | 2.47 | 2.83 | 0.01 | 0.12 | 0.16 | 1.196 | 1.083 | 142.72 | 20.2 |
| 13.5 | 0.28 | 0.29 | 0.30 | 0.01 | -0.12 | -0.16 | 2.27 | 2.25 | 2.50 | -0.02 | -0.04 | -0.06 | 1.150 | 1.016 | 139.04 | 18.7 |
| 14.0 | 0.27 | 0.33 | 0.12 | 0.06 | -0.02 | -0.02 | 2.23 | 2.23 | 2.61 | -0.01 | -0.01 | -0.01 | 1.141 | 1.031 | 146.35 | 19.2 |
| 14.5 | 0.45 | 0.45 | 0.04 | 0.02 | -0.05 | -0.07 | 2.17 | 2.21 | 2.28 | 0.09 | -0.04 | -0.06 | 1.130 | 0.982 | 144.33 | 18.0 |
| 15.0 | 0.30 | 0.17 | 0.10 | -0.18 | 0.03 | 0.05 | 2.10 | 2.12 | 2.04 | 0.02 | -0.05 | -0.08 | 1.069 | 0.975 | 148.30 | 18.4 |
| 15.5 | 0.12 | 0.09 | 0.04 | -0.04 | 0.00 | 0.02 | 2.09 | 2.02 | 1.92 | -0.10 | -0.09 | -0.12 | 1.024 | 0.982 | 154.35 | 19.1 |
| 16.0 | 0.08 | 0.09 | 0.08 | 0.02 | 0.05 | 0.09 | 1.86 | 1.80 | 1.77 | -0.10 | -0.06 | -0.08 | 0.973 | 0.930 | 150.88 | 18.2 |
| 16.5 | 0.10 | 0.14 | 0.08 | 0.07 | 0.07 | 0.09 | 1.75 | 1.70 | 1.79 | -0.06 | -0.01 | -0.01 | 0.965 | 0.906 | 151.58 | 17.6 |
| 17.0 | 0.14 | 0.18 | 0.05 | 0.07 | 0.05 | 0.07 | 1.80 | 1.78 | 1.68 | -0.01 | 0.01 | 0.01 | 0.970 | 0.903 | 155.61 | 17.5 |
| 17.5 | 0.08 | 0.07 | 0.05 | -0.01 | 0.06 | 0.09 | 1.58 | 1.61 | 1.51 | 0.04 | 0.02 | 0.03 | 0.904 | 0.867 | 153.76 | 17.4 |
| 18.0 | 0.09 | 0.09 | 0.11 | -0.01 | 0.03 | 0.05 | 1.53 | 1.52 | 1.48 | -0.02 | 0.04 | 0.06 | 0.896 | 0.841 | 153.44 | 16.7 |
| 18.5 | 0.02 | 0.01 | 0.05 | -0.02 | -0.01 | -0.03 | 1.46 | 1.47 | 1.42 | 0.02 | 0.02 | 0.02 | 0.861 | 0.844 | 158.21 | 17.5 |
| 19.0 | -0.06 | -0.08 | 0.06 | -0.02 | 0.02 | 0.01 | 1.46 | 1.43 | 1.36 | -0.03 | -0.02 | -0.03 | 0.834 | 0.850 | 163.75 | 18.4 |
| 19.5 | -0.08 | -0.09 | -0.01 | -0.02 | 0.01 | 0.02 | 1.28 | 1.26 | 1.25 | -0.03 | -0.01 | -0.02 | 0.776 | 0.812 | 160.55 | 18.6 |
| 20.0 | -0.04 | -0.04 | 0.00 | 0.01 | 0.02 | 0.03 | 1.24 | 1.18 | 1.23 | -0.10 | -0.01 | -0.01 | 0.772 | 0.787 | 159.45 | 17.8 |
| 20.5 | -0.06 | -0.01 | 0.02 | 0.07 | 0.02 | 0.03 | 1.16 | 1.11 | 1.20 | -0.07 | 0.01 | 0.01 | 0.756 | 0.767 | 159.34 | 17.7 |
| 21.0 | -0.08 | -0.02 | -0.06 | 0.09 | 0.03 | 0.04 | 1.03 | 1.00 | 1.08 | -0.04 | 0.01 | 0.01 | 0.702 | 0.737 | 156.94 | 18.4 |
| 21.5 | -0.04 | 0.02 | 0.00 | 0.09 | 0.02 | 0.04 | 0.93 | 0.95 | 1.01 | 0.02 | 0.03 | 0.04 | 0.693 | 0.696 | 151.56 | 17.4 |
| 22.0 | 0.00 | 0.04 | 0.02 | 0.07 | 0.03 | 0.05 | 0.86 | 0.88 | 0.94 | 0.03 | 0.03 | 0.05 | 0.675 | 0.659 | 146.97 | 16.8 |
| 22.5 | 0.04 | 0.06 | 0.02 | 0.04 | 0.01 | 0.01 | 0.84 | 0.85 | 0.93 | 0.01 | 0.05 | 0.07 | 0.677 | 0.647 | 147.64 | 16.2 |
| 23.0 | 0.02 | 0.05 | -0.03 | 0.04 | 0.00 | 0.00 | 0.78 | 0.81 | 0.85 | 0.04 | 0.05 | 0.06 | 0.646 | 0.633 | 147.57 | 17.0 |
| 23.5 | 0.08 | 0.10 | 0.03 | 0.03 | -0.02 | -0.03 | 0.73 | 0.74 | 0.78 | 0.03 | 0.04 | 0.06 | 0.640 | 0.585 | 139.24 | 15.5 |
| 24.0 | 0.06 | 0.08 | 0.04 | 0.02 | -0.02 | -0.03 | 0.72 | 0.74 | 0.79 | 0.02 | 0.03 | 0.04 | 0.638 | 0.588 | 143.08 | 15.8 |
| 24.5 | 0.05 | 0.07 | 0.00 | 0.03 | -0.03 | -0.04 | 0.69 | 0.71 | 0.72 | 0.04 | 0.01 | 0.02 | 0.610 | 0.580 | 143.95 | 16.7 |

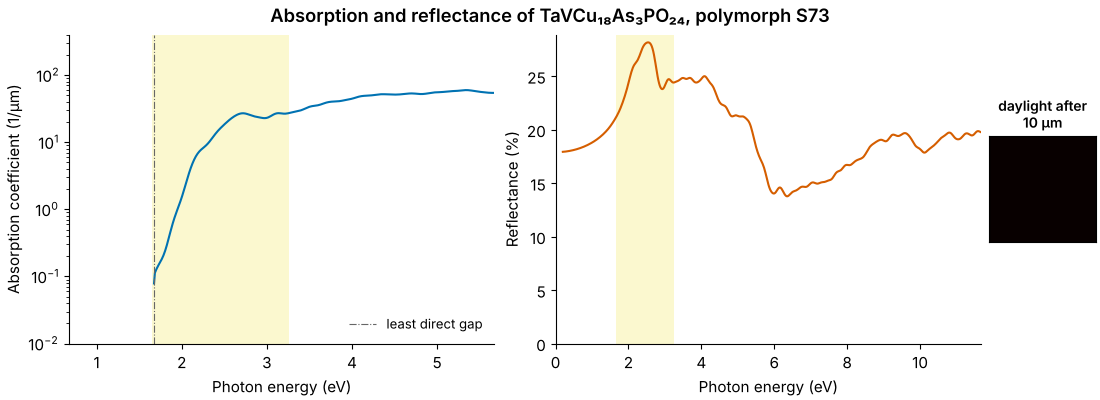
The absorption coefficient of the mean permittivity (left), and the reflectance face on as a mean over polarisations, smoothed by 0.05 eV (middle), moved up by 1.10 eV to HSE06's gap. Yellow marks the visible range. The square is the colour of daylight after 10 µm of the crystal, with no loss to reflection.

Daylight that has passed 10 µm of the crystal has the CIELAB coordinates L* 0, a* 2, b* 1, which is black. With no shift it has L* 0, a* 0, b* 0, which is black. Daylight and the eye are the CIE's standards, D65 and the observer of 1931.

These are the most prominent peaks of the mean ε₂ between bands below 12 eV, after smoothing by 0.1 eV. The shares are those of the transitions within 0.25 eV of each, by the shells on which they start and end.

| Energy (eV) | ε₂ | Largest shares |
| --- | --- | --- |
| 2.66 | 5.12 | Cu d → V d 31%, Cu d → Cu d 19% and Cu d → O p 14% |
| 4.10 | 5.32 | Cu d → O p 21%, Cu d → V d 18% and Cu d → Cu d 18% |
| 9.24 | 3.70 | O p → O p 13%, Cu d → O p 11% and O p → Cu d 8% |

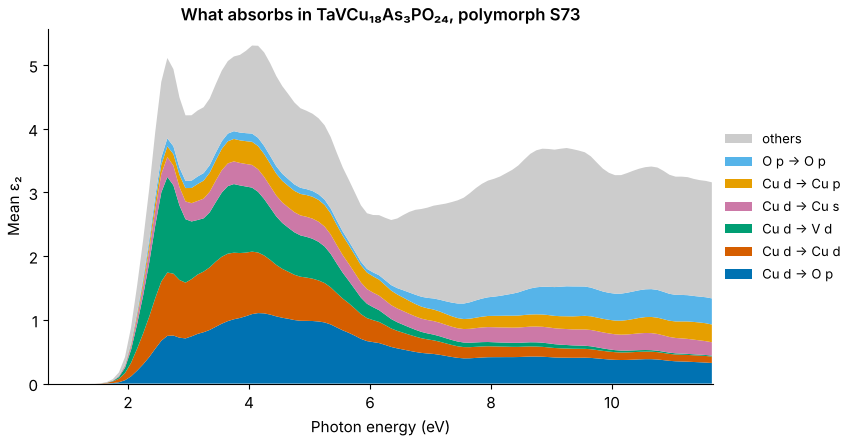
The mean ε₂, moved up by 1.10 eV to HSE06's gap, smoothed by 0.1 eV and split by the shells on which its transitions start and end. The shares are those at the coarser mesh's points, by the states' weights in the atoms' spheres.

#### Energy loss and films

A fast electron loses energy in proportion to −Im(1/ε), which peaks at a plasmon, where ε₁ passes through zero. A peak at which ε₁ stays far from zero comes from transitions between bands, and the main plasmon can lie above the range shown. Local fields, which are left out, move such peaks, and transitions above 30 eV count here only by their static part. The curve is highest near the end of its range, and isn't reliable there, since local fields can damp such a rise strongly and the calculated bands are running out.

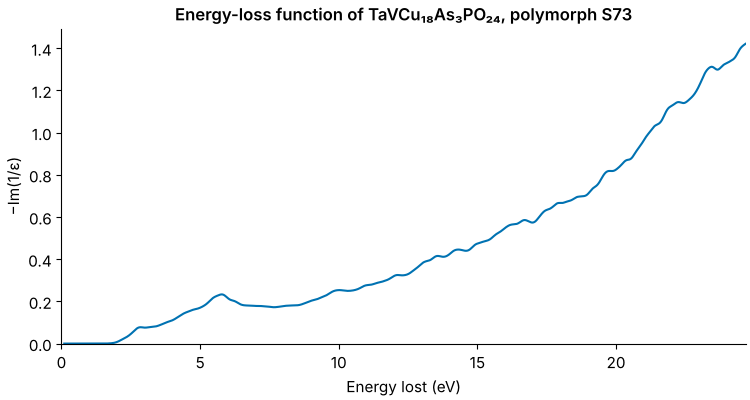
The loss function of the mean permittivity, as fast electrons would see it at small angles, moved up by 1.10 eV to HSE06's gap, smoothed by 0.1 eV.

A free-standing film of thickness d passes the share |(1 − r²) e^(iδ) / (1 − r² e^(2iδ))|² of the light, with r = (√ε − 1)/(√ε + 1) and δ = 2π √ε d/λ. The table gives it in %, for the mean permittivity.

| Wavelength (nm) | 50 nm | 200 nm | 1000 nm |
| --- | --- | --- | --- |
| 193 | 8.7 | 0.0 | 0.0 |
| 248 | 5.2 | 0.0 | 0.0 |
| 355 | 12.5 | 0.1 | 0.0 |
| 405 | 17.5 | 0.4 | 0.0 |
| 486 | 17.6 | 0.8 | 0.0 |
| 589 | 30.9 | 29.7 | 0.9 |
| 656 | 39.3 | 49.2 | 29.3 |
| 1064 | 64.4 | 98.3 | 72.7 |
| 1550 | 79.2 | 52.9 | 66.8 |
| 2500 | 90.8 | 50.7 | 99.8 |

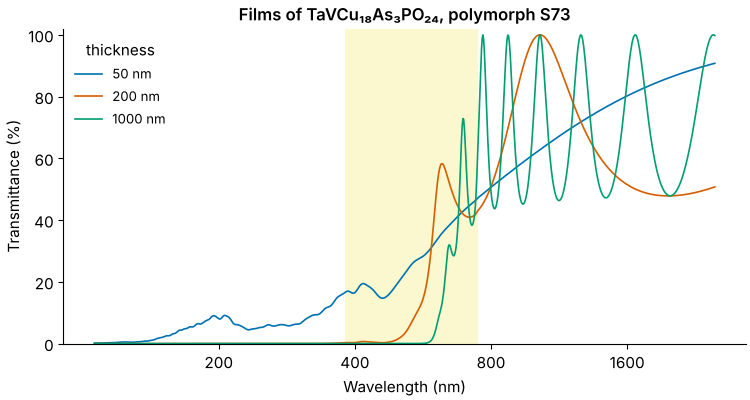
The transmittance of free-standing films of fine grains, with their interference fringes, moved up by 1.10 eV to HSE06's gap. Yellow marks the visible range.

#### Refractive index

Under the gap the principal indices are the roots of the tensor's eigenvalues, and the birefringence is the greatest less the least. The lattice's part, which lowers the index in the infrared, is left out.

| Wavelength (nm) | Least | Middle | Greatest | Mean | Birefringence |
| --- | --- | --- | --- | --- | --- |
| 1064 | 2.472 | 2.580 | 2.620 | 2.557 | 0.147 |
| 1550 | 2.431 | 2.526 | 2.560 | 2.505 | 0.129 |
| 2500 | 2.410 | 2.500 | 2.532 | 2.481 | 0.121 |
| 5000 | 2.401 | 2.489 | 2.519 | 2.470 | 0.118 |

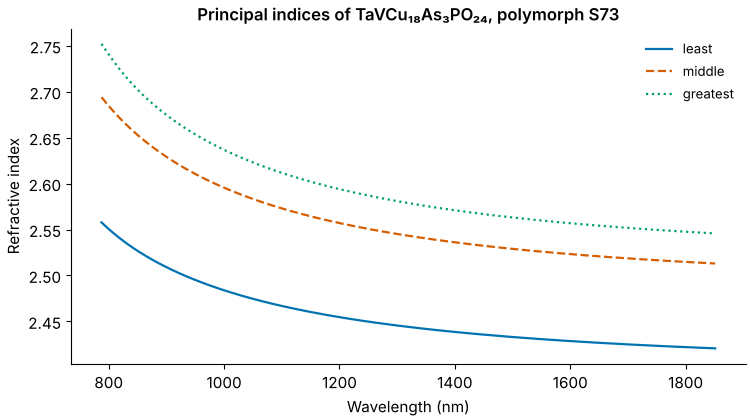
The three principal refractive indices where the crystal doesn't absorb by direct transitions, moved up by 1.10 eV to HSE06's gap. The lattice's part is left out.

Up to 1.26 eV the mean permittivity fits Sellmeier's form n² = 3.8076 + 2.2770 λ²/(λ² − 0.19014), with λ in µm, and misses by 2.0e-04 as a root mean square. From it come the group index, n − λ dn/dλ, and the dispersion of the group velocity, λ³/(2πc²) d²n/dλ². The lattice's part, which turns the dispersion negative in the infrared, is left out.

| Wavelength (nm) | Index | Group index | Dispersion (fs²/mm) |
| --- | --- | --- | --- |
| 1064 | 2.558 | 2.774 | 1515 |
| 1550 | 2.506 | 2.591 | 770 |
| 2500 | 2.481 | 2.511 | 409 |

#### Excitons

The band structure's run gave the edges' curvatures along x, y and z, as inverse masses in units of the free electron's: 0.252, 0.336, 0.577 for holes and 0.567, 0.567, 1.438 for electrons. Their means are 0.388 and 0.857, so the reduced mass is μ = 1/(0.388 + 0.857) = 0.803. With the electronic permittivity ε = 6.08, the hydrogen model binds an exciton by 13.606 eV × μ/ε² = 295 meV, at a radius of 0.529 Å × ε/μ = 4.0 Å. That radius is under 8 Å, the least at which the model is trusted here, so the number only says that the exciton is tightly bound.

#### As a solar absorber

A film of thickness d with a mirror behind it absorbs the share 1 − exp(−2αd) of each energy in the standard spectrum AM1.5G (ASTM G173, 1000 W/m²), which gives its short-circuit current J. Its dark current is taken as the emission of a perfect absorber with its gap of 1.6744 eV, without spin–orbit coupling, at 300 K: J₀ = 2πq (kT)³ (x² + 2x + 2) exp(−x)/(h³c²) = 8.80e-23 mA/cm², with q the electron's charge and x the gap over kT. So a weak edge lowers the current, and isn't allowed to raise the open-circuit voltage, V = kT ln(J/J₀ + 1)/q. The efficiency is the greatest power on the diode's curve, J × V × the fill factor, over the sunlight's. All the sunlight above the gap would give 23.2 mA/cm² and 29.4%, which is Shockley and Queisser's limit. Defects, reflection and transport are left out.

| Thickness (nm) | J (mA/cm²) | Share of the light above the gap (%) | V (V) | Fill factor | Efficiency (%) |
| --- | --- | --- | --- | --- | --- |
| 50 | 10.27 | 44 | 1.373 | 0.908 | 12.8 |
| 100 | 12.85 | 55 | 1.379 | 0.908 | 16.1 |
| 200 | 14.89 | 64 | 1.383 | 0.908 | 18.7 |
| 500 | 17.25 | 74 | 1.387 | 0.909 | 21.7 |
| 1000 | 19.00 | 82 | 1.389 | 0.909 | 24.0 |
| 2000 | 20.65 | 89 | 1.391 | 0.909 | 26.1 |
| 5000 | 22.37 | 96 | 1.393 | 0.909 | 28.3 |

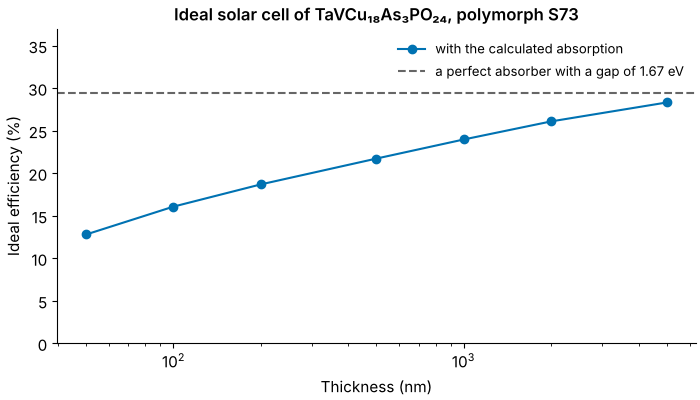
An ideal solar cell's efficiency against the film's thickness, with two passes of the light and a perfect absorber's dark current.

#### Error bars

Each value was found again from the coarser mesh's spectrum, and with the gap raised by its own error bar. Its error bar is the root of the sum of the two changes' squares. That covers the sampling of the Brillouin zone alone. The last column has each value with r²SCAN+rVV10's own gap, and so shows how much it hangs on the functional. Neither covers excitons, local fields or the lattice's motion.

|  | Finer mesh | Coarser mesh | Gap raised by its error bar | ± | With no shift |
| --- | --- | --- | --- | --- | --- |
| Mean electronic permittivity after the shift | 6.084 | 6.154 | 6.072 | 0.070 | 7.773 |
| Least principal permittivity | 5.753 | 5.782 | 5.742 | 0.031 | 7.162 |
| Greatest principal permittivity | 6.326 | 6.405 | 6.312 | 0.080 | 8.224 |
| Mean index at 1064 nm | 2.5574 | 2.5762 | 2.5538 | 0.0191 | – |
| Birefringence at 1064 nm without local fields | 0.1474 | 0.1611 | 0.1464 | 0.0137 | – |
| Energy at which absorption first reaches 1 per µm (eV) | 1.950 | 1.858 | 1.961 | 0.092 | 0.942 |
| Absorption 0.5 eV above the least direct gap (1/µm) | 6.42 | 5.11 | 6.45 | 1.31 | 3.05 |
| Absorption 1 eV above the least direct gap (1/µm) | 26.41 | 25.13 | 26.51 | 1.29 | 15.04 |
| Ideal solar efficiency of a 500 nm film (%) | 21.73 | 24.19 | 21.55 | 2.46 | 14.57 |
| Ideal solar efficiency of a 2 µm film (%) | 26.10 | 28.69 | 25.87 | 2.60 | 16.06 |
| Solar limit of a perfect absorber with the same gap (%) | 29.44 | 29.44 | 29.22 | 0.22 | 18.03 |
| Reflectance at 589 nm (%) | 25.77 | 25.96 | 25.62 | 0.24 | 24.88 |

The error bar of HSE06's gaps is the 0.0118 eV between its two meshes, and covers the mesh alone.

#### Limits

The shift rests on HSE06. Another hybrid can give another gap, which the error bars don't cover.

The exciton's radius is too small for the hydrogen model, so its binding is only a rough size.

Local fields differ between the axes, so they can change the birefringence by far more than its error bar here. A self-consistent response to a field includes them, and this spectrum doesn't.

Gaussians at a few k-points give the absorption just above the edge as separate bumps, and what they spill under the least direct gap is cut from ε₂ but kept in ε₁. So the onset and any thin film's efficiency are rough.





Further known sources of error: the limited number of empty bands.

## Carrier masses of TaVCu18As3PO24 (S73)

The bands are VASP's, in r²SCAN, with a Hubbard U where the polymorph has one.

The values are those of state S73, which stands for the polymorph.

### The bands

The cell, in Å, is the one relaxed in r²SCAN+rVV10, with 48 atoms. Tensors below are in its Cartesian frame, directions in square brackets are the nearest short multiples of its vectors, within 8°, and k-points are fractions of its reciprocal vectors.

```
    8.2171     0.0009    -0.0290
   -2.7858     7.7383     0.0143
   -2.3546    -3.4326     8.6268
```

The density was found in r²SCAN without spin–orbit coupling, in VASP, with plane waves to 500 eV on a 4×4×3 mesh. rVV10, which serves the forces, is left out.

VASP printed these iterations, with the energy, its change and the residuals:

```
       N       E                     dE             d eps       ncg     rms          rms(c)
DAV:   1    -0.516168176810E+03   -0.51617E+03   -0.14471E+01 23074   0.458E+01    0.333E+01
DAV:   2    -0.520401874157E+03   -0.42337E+01   -0.17012E+01 22240   0.539E+01    0.437E+01
DAV:   3    -0.513856149088E+03    0.65457E+01   -0.38646E+01 20848   0.984E+01    0.226E+01
DAV:   4    -0.513044725115E+03    0.81142E+00   -0.50577E+00 21640   0.207E+01    0.118E+01
DAV:   5    -0.512244994259E+03    0.79973E+00   -0.24917E+00 18896   0.203E+01    0.520E+00
DAV:   6    -0.512108390443E+03    0.13660E+00   -0.97257E-01 21224   0.988E+00    0.304E+00
DAV:   7    -0.512075171939E+03    0.33219E-01   -0.33566E-01 21816   0.509E+00    0.209E+00
DAV:   8    -0.512076222291E+03   -0.10504E-02   -0.15719E-01 22808   0.349E+00    0.124E+00
DAV:   9    -0.512081576600E+03   -0.53543E-02   -0.46742E-02 20440   0.226E+00    0.913E-01
DAV:  10    -0.512075929328E+03    0.56473E-02   -0.26235E-02 18960   0.195E+00    0.423E-01
DAV:  11    -0.512075466057E+03    0.46327E-03   -0.63334E-03 21208   0.854E-01    0.277E-01
DAV:  12    -0.512075599350E+03   -0.13329E-03   -0.18204E-03 18064   0.263E-01    0.191E-01
DAV:  13    -0.512075576437E+03    0.22914E-04   -0.80020E-04 12664   0.324E-01    0.971E-02
DAV:  14    -0.512075572900E+03    0.35370E-05   -0.27887E-04 10672   0.178E-01    0.358E-02
DAV:  15    -0.512075579265E+03   -0.63658E-05   -0.12943E-04  8364   0.112E-01    0.281E-02
DAV:  16    -0.512075582686E+03   -0.34204E-05   -0.57169E-05  7760   0.696E-02
   1 F= -.51207558E+03 E0= -.51207558E+03  d E =-.246661E-24
```

Transport needs the bands' slopes within a few kT of each edge, which a uniform mesh smooths over where a valley is narrow. So the levels were found on a 6×6×6 mesh, and its spacing was then halved, up to three times, wherever a band bends sharply near an edge. That gave 183 distinct k-points, 112 of them on the uniform mesh. 22 valence and 6 conduction bands come within 1.2 eV of the edges, and BoltzTraP2 fitted each by a Fourier series that reaches 95 Å in real space. The density, the levels and the fit took 7543 s on 16 CPUs (AMD EPYC).

These are the levels in eV that VASP returned at the 160 k-points that come nearest to either edge, with the nearest first. V1 is the highest valence level and C1 the lowest conduction level.

| k | V3 | V2 | V1 | C1 | C2 | C3 |
| --- | --- | --- | --- | --- | --- | --- |
| (0, 0, 0) | 4.7529 | 4.8621 | 4.9775 | 5.5609 | 6.0084 | 6.1751 |
| (0.083, −0.083, 0) | 4.7487 | 4.8568 | 4.9735 | 5.5743 | 6.0075 | 6.1759 |
| (0, 0.083, −0.083) | 4.7478 | 4.8562 | 4.9702 | 5.5757 | 6.0114 | 6.1795 |
| (0.083, 0, −0.083) | 4.7465 | 4.8560 | 4.9702 | 5.5757 | 6.0114 | 6.1795 |
| (0.083, 0, 0) | 4.7553 | 4.8535 | 4.9701 | 5.5760 | 6.0105 | 6.1771 |
| (0, 0.083, 0) | 4.7560 | 4.8535 | 4.9700 | 5.5761 | 6.0104 | 6.1771 |
| (0, 0, 0.083) | 4.7563 | 4.8537 | 4.9696 | 5.5811 | 6.0125 | 6.1771 |
| (0.083, −0.083, 0.083) | 4.7530 | 4.8490 | 4.9658 | 5.5945 | 6.0120 | 6.1779 |
| (0.083, −0.083, −0.083) | 4.7520 | 4.8486 | 4.9656 | 5.5945 | 6.0119 | 6.1779 |
| (0.167, −0.083, 0) | 4.7522 | 4.8449 | 4.9636 | 5.6035 | 6.0089 | 6.1780 |
| (0.083, −0.167, 0) | 4.7539 | 4.8448 | 4.9633 | 5.6036 | 6.0088 | 6.1779 |
| (0.167, −0.083, −0.083) | 4.7434 | 4.8468 | 4.9630 | 5.6033 | 6.0105 | 6.1800 |
| (0.083, −0.167, 0.083) | 4.7469 | 4.8473 | 4.9628 | 5.6034 | 6.0105 | 6.1799 |
| (0.167, −0.167, 0) | 4.7545 | 4.8435 | 4.9625 | 5.6160 | 6.0049 | 6.1747 |
| (0.083, 0.083, −0.083) | 4.7492 | 4.8464 | 4.9599 | 5.5869 | 6.0152 | 6.1848 |
| (0.167, 0, −0.083) | 4.7476 | 4.8426 | 4.9578 | 5.6010 | 6.0150 | 6.1856 |
| (0, 0.167, −0.083) | 4.7518 | 4.8430 | 4.9574 | 5.6012 | 6.0149 | 6.1855 |
| (0, 0.083, −0.167) | 4.7469 | 4.8437 | 4.9554 | 5.6145 | 6.0199 | 6.1856 |
| (0.083, 0, −0.167) | 4.7453 | 4.8434 | 4.9554 | 5.6145 | 6.0199 | 6.1856 |
| (0.167, −0.167, 0.083) | 4.7574 | 4.8369 | 4.9551 | 5.6362 | 6.0101 | 6.1770 |
| (0.167, −0.167, −0.083) | 4.7556 | 4.8364 | 4.9550 | 5.6362 | 6.0100 | 6.1770 |
| (0.083, 0, 0.083) | 4.7693 | 4.8349 | 4.9548 | 5.6163 | 6.0174 | 6.1788 |
| (0, 0.083, 0.083) | 4.7693 | 4.8347 | 4.9546 | 5.6164 | 6.0173 | 6.1788 |
| (0.083, 0.083, −0.167) | 4.7355 | 4.8444 | 4.9534 | 5.6055 | 6.0202 | 6.1911 |
| (0.083, 0.083, 0) | 4.7677 | 4.8336 | 4.9518 | 5.6071 | 6.0179 | 6.1818 |
| (0.25, −0.167, 0) | 4.7730 | 4.8319 | 4.9517 | 5.6605 | 6.0055 | 6.1738 |
| (0.167, −0.25, 0) | 4.7753 | 4.8316 | 4.9512 | 5.6604 | 6.0055 | 6.1736 |
| (0.25, −0.083, −0.083) | 4.7531 | 4.8338 | 4.9511 | 5.6446 | 6.0137 | 6.1844 |
| (0.167, 0, −0.167) | 4.7336 | 4.8404 | 4.9508 | 5.6197 | 6.0207 | 6.1915 |
| (0.167, 0, 0) | 4.7664 | 4.8310 | 4.9507 | 5.6211 | 6.0172 | 6.1829 |
| (0, 0.167, −0.167) | 4.7402 | 4.8411 | 4.9505 | 5.6199 | 6.0207 | 6.1915 |
| (0.083, −0.25, 0.083) | 4.7587 | 4.8343 | 4.9502 | 5.6447 | 6.0137 | 6.1841 |
| (0.25, −0.167, −0.083) | 4.7664 | 4.8340 | 4.9502 | 5.6609 | 6.0084 | 6.1745 |
| (0, 0.167, 0) | 4.7684 | 4.8308 | 4.9501 | 5.6213 | 6.0171 | 6.1829 |
| (0.167, −0.25, 0.083) | 4.7702 | 4.8344 | 4.9497 | 5.6609 | 6.0086 | 6.1743 |
| (0.167, −0.083, 0.083) | 4.7662 | 4.8284 | 4.9496 | 5.6436 | 6.0162 | 6.1804 |
| (0.083, −0.167, −0.083) | 4.7659 | 4.8278 | 4.9491 | 5.6438 | 6.0161 | 6.1803 |
| (0.167, −0.083, −0.167) | 4.7415 | 4.8353 | 4.9482 | 5.6424 | 6.0206 | 6.1861 |
| (0.083, −0.167, 0.167) | 4.7463 | 4.8362 | 4.9481 | 5.6424 | 6.0206 | 6.1861 |
| (0, 0, 0.167) | 4.7649 | 4.8305 | 4.9474 | 5.6400 | 6.0230 | 6.1834 |
| (0.25, −0.25, 0) | 4.8028 | 4.8278 | 4.9465 | 5.6876 | 6.0016 | 6.1642 |
| (0.25, −0.083, 0) | 4.7670 | 4.8247 | 4.9459 | 5.6640 | 6.0145 | 6.1833 |
| (0.083, −0.25, 0) | 4.7701 | 4.8242 | 4.9450 | 5.6640 | 6.0144 | 6.1831 |
| (0.083, −0.083, 0.167) | 4.7627 | 4.8270 | 4.9440 | 5.6534 | 6.0233 | 6.1847 |
| (0.083, −0.083, −0.167) | 4.7608 | 4.8265 | 4.9437 | 5.6535 | 6.0232 | 6.1846 |
| (0.25, −0.083, −0.167) | 4.7415 | 4.8321 | 4.9432 | 5.6641 | 6.0220 | 6.1889 |
| (0.083, −0.25, 0.167) | 4.7492 | 4.8333 | 4.9422 | 5.6641 | 6.0220 | 6.1887 |
| (0.25, −0.25, 0.083) | 4.7973 | 4.8254 | 4.9396 | 5.7075 | 6.0080 | 6.1667 |
| (0.167, 0.083, −0.167) | 4.7436 | 4.8295 | 4.9394 | 5.6263 | 6.0255 | 6.2001 |
| (0.5, 0.5, 0) | 4.7972 | 4.8998 | 4.9390 | 5.8929 | 6.0366 | 6.1171 |
| (0.083, 0.167, −0.167) | 4.7483 | 4.8299 | 4.9390 | 5.6264 | 6.0254 | 6.2001 |
| (0.25, 0, −0.083) | 4.7643 | 4.8200 | 4.9385 | 5.6570 | 6.0240 | 6.1943 |
| (0.25, 0, −0.167) | 4.7480 | 4.8255 | 4.9383 | 5.6571 | 6.0266 | 6.1998 |
| (0.167, 0.083, −0.083) | 4.7629 | 4.8224 | 4.9381 | 5.6269 | 6.0249 | 6.1935 |
| (0.083, 0.167, −0.083) | 4.7658 | 4.8225 | 4.9377 | 5.6270 | 6.0249 | 6.1935 |
| (0, 0.25, −0.083) | 4.7699 | 4.8201 | 4.9373 | 5.6571 | 6.0239 | 6.1942 |
| (0, 0.25, −0.167) | 4.7559 | 4.8266 | 4.9371 | 5.6572 | 6.0265 | 6.1997 |
| (0.333, −0.167, 0) | 4.7887 | 4.8210 | 4.9367 | 5.7355 | 6.0100 | 6.1766 |
| (0.167, −0.333, 0) | 4.7943 | 4.8195 | 4.9354 | 5.7348 | 6.0102 | 6.1760 |
| (0.167, −0.167, 0.167) | 4.7632 | 4.8187 | 4.9346 | 5.6950 | 6.0237 | 6.1847 |
| (0.167, −0.167, −0.167) | 4.7595 | 4.8181 | 4.9343 | 5.6951 | 6.0235 | 6.1847 |
| (0.083, 0.083, −0.25) | 4.7300 | 4.8302 | 4.9339 | 5.6600 | 6.0302 | 6.2003 |
| (0.167, 0, −0.25) | 4.7270 | 4.8273 | 4.9316 | 5.6745 | 6.0319 | 6.2007 |
| (0.333, −0.167, −0.167) | 4.7624 | 4.8317 | 4.9314 | 5.7394 | 6.0241 | 6.1739 |
| (0, 0.167, −0.25) | 4.7356 | 4.8281 | 4.9311 | 5.6746 | 6.0318 | 6.2008 |
| (0.167, 0, 0.083) | 4.7858 | 4.8063 | 4.9304 | 5.6801 | 6.0268 | 6.1847 |
| (0.083, 0.083, 0.083) | 4.7864 | 4.8073 | 4.9303 | 5.6663 | 6.0275 | 6.1829 |
| (0, 0.167, 0.083) | 4.7867 | 4.8050 | 4.9296 | 5.6802 | 6.0266 | 6.1846 |
| (0.167, −0.333, 0.167) | 4.7692 | 4.8337 | 4.9294 | 5.7390 | 6.0245 | 6.1734 |
| (0, 0.083, −0.25) | 4.7520 | 4.8201 | 4.9287 | 5.6887 | 6.0322 | 6.1959 |
| (0.083, 0, −0.25) | 4.7500 | 4.8197 | 4.9287 | 5.6887 | 6.0322 | 6.1959 |
| (0.25, −0.083, 0.083) | 4.7812 | 4.8053 | 4.9284 | 5.7221 | 6.0235 | 6.1870 |
| (0.167, 0.083, −0.25) | 4.7326 | 4.8254 | 4.9281 | 5.6615 | 6.0321 | 6.2089 |
| (0.083, 0.167, −0.25) | 4.7389 | 4.8259 | 4.9277 | 5.6616 | 6.0320 | 6.2089 |
| (0.333, −0.333, 0) | 4.8142 | 4.8688 | 4.9274 | 5.7813 | 6.0045 | 6.1409 |
| (0.083, 0, 0.167) | 4.7846 | 4.8035 | 4.9271 | 5.6943 | 6.0295 | 6.1854 |
| (0.25, 0, 0) | 4.7827 | 4.8052 | 4.9269 | 5.6946 | 6.0288 | 6.1919 |
| (0.25, 0, −0.25) | 4.7375 | 4.8224 | 4.9269 | 5.6930 | 6.0354 | 6.2076 |
| (0, 0.083, 0.167) | 4.7838 | 4.8032 | 4.9268 | 5.6944 | 6.0294 | 6.1854 |
| (0, 0.25, 0) | 4.7870 | 4.8031 | 4.9254 | 5.6946 | 6.0287 | 6.1918 |
| (0, 0.25, −0.25) | 4.7466 | 4.8241 | 4.9253 | 5.6930 | 6.0352 | 6.2076 |
| (0.333, 0, −0.167) | 4.7674 | 4.8064 | 4.9245 | 5.7257 | 6.0373 | 6.2087 |
| (0.167, 0.083, 0) | 4.7837 | 4.8041 | 4.9240 | 5.6653 | 6.0317 | 6.1898 |
| (0.083, 0.167, 0) | 4.7856 | 4.8034 | 4.9234 | 5.6654 | 6.0316 | 6.1898 |
| (0.083, −0.25, 0.25) | 4.7414 | 4.8245 | 4.9232 | 5.7196 | 6.0365 | 6.1973 |
| (0, 0.333, −0.167) | 4.7752 | 4.8073 | 4.9217 | 5.7253 | 6.0372 | 6.2084 |
| (0.5, 0.333, 0.167) | 4.7783 | 4.8746 | 4.9206 | 5.9070 | 6.0646 | 6.1202 |
| (0.5, 0.167, 0.167) | 4.7669 | 4.8312 | 4.9190 | 5.8949 | 6.0479 | 6.1670 |
| (0.333, 0.5, 0.167) | 4.7800 | 4.8782 | 4.9179 | 5.9060 | 6.0649 | 6.1196 |
| (0.167, 0.167, −0.167) | 4.7706 | 4.8051 | 4.9168 | 5.6601 | 6.0376 | 6.2113 |
| (0.5, 0.333, 0) | 4.7952 | 4.8858 | 4.9153 | 5.8909 | 6.0427 | 6.1400 |
| (0, 0, 0.25) | 4.7750 | 4.7981 | 4.9151 | 5.7332 | 6.0354 | 6.1944 |
| (0.167, 0.5, 0.167) | 4.7715 | 4.8364 | 4.9147 | 5.8921 | 6.0488 | 6.1655 |
| (0.333, 0.5, 0) | 4.7950 | 4.8888 | 4.9133 | 5.8894 | 6.0428 | 6.1395 |
| (0.083, −0.083, 0.25) | 4.7739 | 4.7969 | 4.9125 | 5.7467 | 6.0368 | 6.1967 |
| (0.5, 0.5, 0.167) | 4.7825 | 4.8801 | 4.9105 | 5.9200 | 6.0966 | 6.1416 |
| (0.333, 0.333, 0.167) | 4.7702 | 4.8594 | 4.9098 | 5.9553 | 6.1130 | 6.1552 |
| (0.333, 0, −0.333) | 4.7530 | 4.8106 | 4.9089 | 5.7954 | 6.0520 | 6.2212 |
| (0.333, 0, 0) | 4.7794 | 4.8047 | 4.9075 | 5.7907 | 6.0415 | 6.2025 |
| (0.5, 0.167, 0) | 4.7814 | 4.8190 | 4.9065 | 5.9168 | 6.0383 | 6.1939 |
| (0.5, 0, 0.333) | 4.7756 | 4.7918 | 4.9061 | 5.9488 | 6.0699 | 6.2136 |
| (0.5, 0.167, 0.333) | 4.7562 | 4.8255 | 4.9060 | 5.9587 | 6.0863 | 6.1436 |
| (0.333, −0.333, −0.167) | 4.7833 | 4.8548 | 4.9049 | 5.8500 | 6.0353 | 6.1549 |
| (0.167, 0, −0.333) | 4.7311 | 4.8090 | 4.9047 | 5.7607 | 6.0438 | 6.2138 |
| (0, 0.333, −0.333) | 4.7576 | 4.8150 | 4.9046 | 5.7948 | 6.0514 | 6.2215 |
| (0, 0.333, 0) | 4.7814 | 4.8047 | 4.9044 | 5.7898 | 6.0413 | 6.2026 |
| (0.333, −0.333, 0.167) | 4.7868 | 4.8547 | 4.9044 | 5.8506 | 6.0355 | 6.1550 |
| (0, 0.167, −0.333) | 4.7385 | 4.8101 | 4.9039 | 5.7606 | 6.0436 | 6.2140 |
| (0.167, 0.5, 0) | 4.7849 | 4.8198 | 4.9038 | 5.9133 | 6.0387 | 6.1935 |
| (0.5, 0, 0.167) | 4.7769 | 4.7989 | 4.9024 | 5.9243 | 6.0587 | 6.2190 |
| (0.5, 0, 0.5) | 4.7698 | 4.8031 | 4.9022 | 6.0121 | 6.0575 | 6.1790 |
| (0.167, 0, 0.167) | 4.7713 | 4.8056 | 4.9007 | 5.7747 | 6.0410 | 6.1914 |
| (0.167, 0.167, −0.333) | 4.7638 | 4.8087 | 4.9001 | 5.7261 | 6.0423 | 6.2308 |
| (0.333, −0.167, 0.167) | 4.7670 | 4.8048 | 4.8997 | 5.8751 | 6.0345 | 6.1996 |
| (0, 0.167, 0.167) | 4.7707 | 4.8042 | 4.8994 | 5.7747 | 6.0406 | 6.1915 |
| (0.167, 0.5, 0.333) | 4.7559 | 4.8337 | 4.8991 | 5.9563 | 6.0838 | 6.1459 |
| (0, 0.5, 0.333) | 4.7784 | 4.7990 | 4.8990 | 5.9456 | 6.0690 | 6.2135 |
| (0.167, −0.333, −0.167) | 4.7651 | 4.8046 | 4.8976 | 5.8735 | 6.0345 | 6.1995 |
| (0, 0.5, 0.167) | 4.7798 | 4.8022 | 4.8969 | 5.9206 | 6.0590 | 6.2184 |
| (0.333, 0.333, 0.333) | 4.7596 | 4.8470 | 4.8955 | 5.9993 | 6.0351 | 6.2588 |
| (0, 0.5, 0.5) | 4.7710 | 4.8106 | 4.8941 | 6.0092 | 6.0535 | 6.1836 |
| (0.333, −0.167, −0.333) | 4.7324 | 4.8187 | 4.8941 | 5.8811 | 6.0664 | 6.1913 |
| (0.5, 0, 0) | 4.7769 | 4.8152 | 4.8941 | 5.9516 | 6.0345 | 6.2161 |
| (0.333, 0.167, 0.333) | 4.7710 | 4.8199 | 4.8902 | 6.0105 | 6.0771 | 6.2566 |
| (0.167, −0.333, 0.333) | 4.7372 | 4.8242 | 4.8898 | 5.8804 | 6.0659 | 6.1921 |
| (0.167, 0.167, 0) | 4.7702 | 4.8059 | 4.8897 | 5.7306 | 6.0560 | 6.1987 |
| (0, 0.5, 0) | 4.7774 | 4.8178 | 4.8888 | 5.9467 | 6.0351 | 6.2175 |
| (0.333, 0, 0.5) | 4.7617 | 4.8007 | 4.8879 | 5.9651 | 6.0665 | 6.2473 |
| (0.5, 0.333, 0.333) | 4.7468 | 4.8468 | 4.8875 | 5.9729 | 6.1002 | 6.2091 |
| (0.333, 0.167, 0.167) | 4.7759 | 4.8157 | 4.8873 | 5.9750 | 6.1610 | 6.1863 |
| (0.5, 0.167, 0.5) | 4.7467 | 4.8141 | 4.8871 | 6.0117 | 6.0637 | 6.2667 |
| (0.167, 0.333, 0.333) | 4.7711 | 4.8265 | 4.8841 | 6.0092 | 6.0754 | 6.2553 |
| (0.333, 0.167, −0.333) | 4.7603 | 4.8072 | 4.8836 | 5.8051 | 6.0648 | 6.2583 |
| (0.167, 0.333, 0.167) | 4.7778 | 4.8194 | 4.8829 | 5.9739 | 6.1568 | 6.1865 |
| (0.333, 0.5, 0.333) | 4.7467 | 4.8520 | 4.8828 | 5.9731 | 6.0979 | 6.2102 |
| (0.333, 0, 0.333) | 4.7638 | 4.7980 | 4.8818 | 6.0359 | 6.1477 | 6.2498 |
| (0.5, 0.333, −0.167) | 4.7826 | 4.8462 | 4.8818 | 5.9198 | 6.1343 | 6.1950 |
| (0.5, 0.167, −0.167) | 4.7435 | 4.8147 | 4.8817 | 5.9305 | 6.1201 | 6.2323 |
| (0, 0.333, 0.5) | 4.7630 | 4.8072 | 4.8808 | 5.9634 | 6.0646 | 6.2501 |
| (0.333, 0.5, −0.167) | 4.7802 | 4.8491 | 4.8801 | 5.9182 | 6.1336 | 6.1946 |
| (0, 0, 0.333) | 4.7642 | 4.7866 | 4.8793 | 5.8546 | 6.0456 | 6.2073 |
| (0.333, 0.167, −0.167) | 4.7468 | 4.8090 | 4.8792 | 5.7920 | 6.0899 | 6.2361 |
| (0.167, 0.5, 0.5) | 4.7479 | 4.8223 | 4.8787 | 6.0103 | 6.0604 | 6.2690 |
| (0.333, 0.333, 0) | 4.7813 | 4.8597 | 4.8787 | 5.9200 | 6.1500 | 6.1830 |
| (0.167, 0.333, −0.333) | 4.7616 | 4.8132 | 4.8786 | 5.8044 | 6.0643 | 6.2583 |
| (0.333, 0.167, 0.5) | 4.7653 | 4.8225 | 4.8783 | 5.9134 | 6.0458 | 6.2807 |
| (0.333, 0, 0.167) | 4.7636 | 4.8204 | 4.8781 | 5.9598 | 6.0768 | 6.2101 |
| (0.5, 0.167, −0.333) | 4.7319 | 4.8096 | 4.8772 | 5.9488 | 6.1267 | 6.2743 |
| (0.167, 0.5, −0.167) | 4.7412 | 4.8180 | 4.8771 | 5.9274 | 6.1187 | 6.2329 |
| (0.167, 0.333, −0.167) | 4.7470 | 4.8144 | 4.8748 | 5.7911 | 6.0895 | 6.2361 |
| (0, 0.333, 0.333) | 4.7690 | 4.8017 | 4.8742 | 6.0348 | 6.1421 | 6.2475 |
| (0.167, −0.167, −0.333) | 4.7562 | 4.7906 | 4.8737 | 5.9083 | 6.0552 | 6.2193 |
| (0.167, −0.167, 0.333) | 4.7582 | 4.7944 | 4.8732 | 5.9083 | 6.0551 | 6.2197 |
| (0, 0.333, 0.167) | 4.7668 | 4.8216 | 4.8720 | 5.9577 | 6.0748 | 6.2116 |
| (0.333, 0.167, 0) | 4.7701 | 4.8125 | 4.8717 | 5.8781 | 6.1269 | 6.2163 |
| (0.167, 0.333, 0.5) | 4.7653 | 4.8304 | 4.8706 | 5.9124 | 6.0451 | 6.2817 |
| (0.167, 0.5, −0.333) | 4.7326 | 4.8173 | 4.8694 | 5.9462 | 6.1253 | 6.2735 |
| (0.167, 0.333, 0) | 4.7723 | 4.8137 | 4.8677 | 5.8769 | 6.1250 | 6.2172 |
| (0.333, −0.167, 0.5) | 4.7344 | 4.8033 | 4.8649 | 6.0301 | 6.1493 | 6.2694 |
| (0.167, 0.167, 0.5) | 4.7712 | 4.8119 | 4.8630 | 5.8986 | 6.0498 | 6.2566 |

BoltzTraP2 returned 4.9775 eV for the valence band's top and 5.5609 eV for the conduction band's bottom. Their difference is a gap of 0.583 eV, against 0.574 eV in the run that relaxed the cell, which had rVV10 and other settings. A semilocal gap is too narrow, and a hybrid functional widens it by mixing in exact exchange. In separate runs in our DFT code, the dielectric-dependent hybrid of r²SCAN made this state's gap 1.050 eV wider than r²SCAN did, so for transport the two sides were moved that much further apart. That matters only for carriers that heat excites across it, and leaves the masses as they are.

A series can swing between its points, so 24 further k-points beside the edges were calculated and kept out of the fit:

| k | V1 calculated | V1 fitted | C1 calculated | C1 fitted |
| --- | --- | --- | --- | --- |
| (0.005, −0.012, −0.007) | 4.9773 | 4.9773 | 5.5614 | 5.5614 |
| (−0.026, −0.009, 0.019) | 4.9767 | 4.9767 | 5.5622 | 5.5622 |
| (−0.016, 0.032, −0.047) | 4.9753 | 4.9753 | 5.5667 | 5.5667 |
| (−0.068, 0.059, 0.038) | 4.9738 | 4.9738 | 5.5720 | 5.5720 |
| (0.005, 0.155, −0.007) | 4.9535 | 4.9534 | 5.6117 | 5.6116 |
| (−0.026, 0.158, 0.019) | 4.9551 | 4.9550 | 5.6153 | 5.6153 |
| (−0.016, 0.199, −0.047) | 4.9512 | 4.9512 | 5.6215 | 5.6217 |
| (−0.068, 0.226, 0.038) | 4.9418 | 4.9418 | 5.6670 | 5.6675 |
| (0.005, 0.155, −0.174) | 4.9503 | 4.9504 | 5.6201 | 5.6202 |
| (−0.026, 0.158, −0.148) | 4.9554 | 4.9555 | 5.6128 | 5.6128 |
| (−0.016, 0.199, −0.214) | 4.9384 | 4.9384 | 5.6560 | 5.6566 |
| (−0.068, 0.226, −0.129) | 4.9506 | 4.9506 | 5.6356 | 5.6358 |
| (0.171, −0.012, −0.007) | 4.9532 | 4.9533 | 5.6171 | 5.6172 |
| (0.14, −0.009, 0.019) | 4.9564 | 4.9564 | 5.6093 | 5.6092 |
| (0.15, 0.032, −0.047) | 4.9536 | 4.9536 | 5.6047 | 5.6047 |
| (0.099, 0.059, 0.038) | 4.9466 | 4.9466 | 5.6242 | 5.6242 |
| (0.171, −0.012, −0.174) | 4.9495 | 4.9495 | 5.6258 | 5.6259 |
| (0.14, −0.009, −0.148) | 4.9570 | 4.9570 | 5.6068 | 5.6066 |
| (0.15, 0.032, −0.214) | 4.9417 | 4.9417 | 5.6389 | 5.6391 |
| (0.099, 0.059, −0.129) | 4.9593 | 4.9593 | 5.5916 | 5.5915 |
| (0.171, −0.178, −0.007) | 4.9609 | 4.9610 | 5.6222 | 5.6222 |
| (0.14, −0.175, 0.019) | 4.9632 | 4.9632 | 5.6115 | 5.6115 |
| (0.15, −0.135, −0.047) | 4.9643 | 4.9643 | 5.6057 | 5.6057 |
| (0.099, −0.108, 0.038) | 4.9701 | 4.9701 | 5.5848 | 5.5848 |

Over all the bands, weighted by how near each level is to its edge, the root mean square miss is 0.3 meV. The series doesn't overshoot the calculated edges.

### Valleys and band edges

A valley is a minimum of a band's distance from the gap. Minima with a barrier of under 15 meV between them count as one valley, which is placed at a point of symmetry if it holds one, and its depth is that of its lowest point. These lie within 0.3 eV of their edge. Copies are those that symmetry makes, less any that are joined in that way, and more copies or bands hold more carriers at the same energy.

| Carriers | k | Depth (eV) | Copies | Bands |
| --- | --- | --- | --- | --- |
| holes | (0, 0, 0) | 0.000 | 1 | 1 |
| holes | (0.5, 0.5, 0) | 0.076 | 1 | 1 |
| holes | (0, 0, 0) | 0.115 | 1 | 1 |
| holes | (0.3, −0.3, 0.021) | 0.162 | 2 | 1 |
| holes | (0.5, 0.5, 0) | 0.240 | 1 | 1 |
| holes | (0.217, 0.217, 0.146) | 0.299 | 2 | 1 |
| electrons | (0, 0, 0) | 0.000 | 1 | 1 |

The highest valence band is 0.14 eV wide among the calculated points, and the lowest conduction band 0.49 eV.

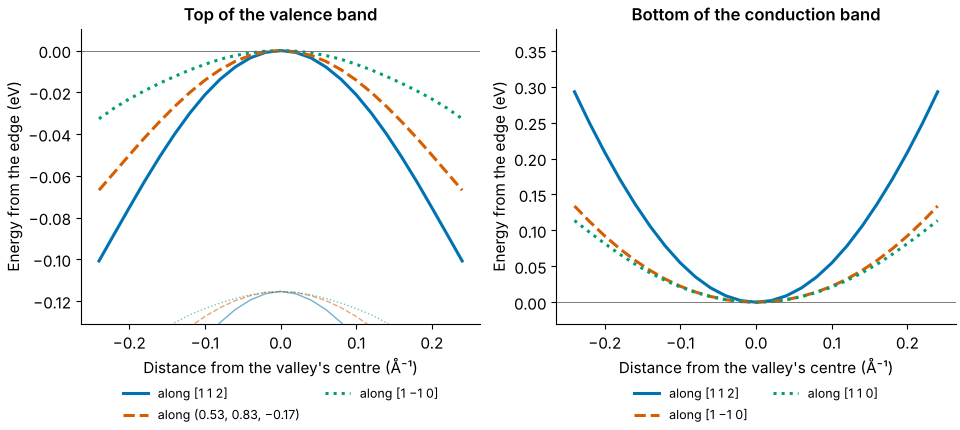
The interpolated bands of TaVCu18As3PO24 (S73) near each edge, in r²SCAN, along the three principal axes of that side's conductivity. Thick lines are the band at the edge, and thin ones any of the next three that come into view. The two panels have their own scales.

The band at the holes' edge, in eV from that edge, through k = (0, 0, 0):

| Distance (Å⁻¹) | Along [1 1 2] | Along (0.53, 0.83, −0.17) | Along [1 −1 0] |
| --- | --- | --- | --- |
| −0.24 | −0.1008 | −0.0669 | −0.0327 |
| −0.22 | −0.0880 | −0.0585 | −0.0276 |
| −0.20 | −0.0753 | −0.0501 | −0.0232 |
| −0.18 | −0.0628 | −0.0419 | −0.0193 |
| −0.16 | −0.0510 | −0.0341 | −0.0157 |
| −0.14 | −0.0400 | −0.0268 | −0.0124 |
| −0.12 | −0.0300 | −0.0201 | −0.0093 |
| −0.10 | −0.0212 | −0.0142 | −0.0066 |
| −0.08 | −0.0138 | −0.0092 | −0.0042 |
| −0.06 | −0.0079 | −0.0052 | −0.0024 |
| −0.04 | −0.0035 | −0.0023 | −0.0011 |
| −0.02 | −0.0009 | −0.0006 | −0.0003 |
| 0.00 | 0.0000 | 0.0000 | 0.0000 |
| 0.02 | −0.0009 | −0.0006 | −0.0003 |
| 0.04 | −0.0035 | −0.0023 | −0.0011 |
| 0.06 | −0.0079 | −0.0052 | −0.0024 |
| 0.08 | −0.0138 | −0.0092 | −0.0042 |
| 0.10 | −0.0212 | −0.0142 | −0.0066 |
| 0.12 | −0.0300 | −0.0201 | −0.0093 |
| 0.14 | −0.0400 | −0.0268 | −0.0124 |
| 0.16 | −0.0510 | −0.0341 | −0.0157 |
| 0.18 | −0.0628 | −0.0419 | −0.0193 |
| 0.20 | −0.0753 | −0.0501 | −0.0232 |
| 0.22 | −0.0880 | −0.0585 | −0.0276 |
| 0.24 | −0.1008 | −0.0669 | −0.0327 |

Its rise is its mean move away from the gap at ±0.04 Å⁻¹, and a parabola has m/mₑ = 3.81 eV Å² × k² over that rise. These masses are the fitted series' at this one point, and the next section's average over all the warm carriers.

| Along | Rise (meV) | Mass (mₑ) |
| --- | --- | --- |
| [1 1 2] | 3.50 | 1.7 |
| (0.53, 0.83, −0.17) | 2.30 | 2.7 |
| [1 −1 0] | 1.10 | 5.5 |

The band at the electrons' edge, in eV from that edge, through k = (0, 0, 0):

| Distance (Å⁻¹) | Along [1 1 2] | Along [1 −1 0] | Along [1 1 0] |
| --- | --- | --- | --- |
| −0.24 | 0.2929 | 0.1339 | 0.1137 |
| −0.22 | 0.2492 | 0.1122 | 0.0973 |
| −0.20 | 0.2086 | 0.0923 | 0.0816 |
| −0.18 | 0.1711 | 0.0743 | 0.0667 |
| −0.16 | 0.1368 | 0.0583 | 0.0530 |
| −0.14 | 0.1057 | 0.0442 | 0.0408 |
| −0.12 | 0.0782 | 0.0322 | 0.0302 |
| −0.10 | 0.0546 | 0.0222 | 0.0211 |
| −0.08 | 0.0351 | 0.0142 | 0.0136 |
| −0.06 | 0.0199 | 0.0080 | 0.0077 |
| −0.04 | 0.0089 | 0.0035 | 0.0035 |
| −0.02 | 0.0022 | 0.0009 | 0.0009 |
| 0.00 | 0.0000 | 0.0000 | 0.0000 |
| 0.02 | 0.0022 | 0.0009 | 0.0009 |
| 0.04 | 0.0089 | 0.0035 | 0.0035 |
| 0.06 | 0.0199 | 0.0080 | 0.0077 |
| 0.08 | 0.0351 | 0.0142 | 0.0136 |
| 0.10 | 0.0546 | 0.0222 | 0.0211 |
| 0.12 | 0.0782 | 0.0322 | 0.0302 |
| 0.14 | 0.1057 | 0.0442 | 0.0408 |
| 0.16 | 0.1368 | 0.0583 | 0.0530 |
| 0.18 | 0.1711 | 0.0743 | 0.0667 |
| 0.20 | 0.2086 | 0.0923 | 0.0816 |
| 0.22 | 0.2492 | 0.1122 | 0.0973 |
| 0.24 | 0.2929 | 0.1339 | 0.1137 |

Its rises and masses are found in the same way.

| Along | Rise (meV) | Mass (mₑ) |
| --- | --- | --- |
| [1 1 2] | 8.90 | 0.68 |
| [1 −1 0] | 3.50 | 1.7 |
| [1 1 0] | 3.50 | 1.7 |

### Effective masses

The mass that counts for conduction averages over every valley and band that the carriers occupy. With one time τ between collisions, σ = ne²τ/m, so the calculated σ/τ and n give the tensor 1/m without any knowledge of τ.

For holes at 300 K, BoltzTraP2 returned these densities and conductivities, with σ/τ in 10¹⁶ S/(m s):

| Fermi level into the band (eV) | Holes per cm³ | xx | xy | xz | yy | yz | zz |
| --- | --- | --- | --- | --- | --- | --- | --- |
| −0.260 | 1.16×10¹⁶ | 0.0028 | 0.0011 | 0.0005 | 0.0038 | 0.0007 | 0.0094 |
| −0.240 | 2.51×10¹⁶ | 0.0062 | 0.0024 | 0.0012 | 0.0083 | 0.0015 | 0.0204 |
| −0.220 | 5.45×10¹⁶ | 0.0133 | 0.0052 | 0.0026 | 0.0180 | 0.0032 | 0.0443 |
| −0.200 | 1.18×10¹⁷ | 0.0289 | 0.0112 | 0.0056 | 0.0389 | 0.0070 | 0.0960 |
| −0.180 | 2.56×10¹⁷ | 0.0627 | 0.0242 | 0.0121 | 0.0844 | 0.0152 | 0.2080 |
| −0.160 | 5.55×10¹⁷ | 0.1358 | 0.0525 | 0.0262 | 0.1828 | 0.0328 | 0.4508 |
| −0.140 | 1.20×10¹⁸ | 0.2940 | 0.1137 | 0.0567 | 0.3958 | 0.0711 | 0.9762 |
| −0.120 | 2.60×10¹⁸ | 0.6360 | 0.2459 | 0.1227 | 0.8561 | 0.1540 | 2.1122 |
| −0.100 | 5.63×10¹⁸ | 1.3724 | 0.5304 | 0.2651 | 1.8472 | 0.3327 | 4.5600 |
| −0.080 | 1.21×10¹⁹ | 2.9466 | 1.1372 | 0.5710 | 3.9650 | 0.7164 | 9.7994 |
| −0.060 | 2.60×10¹⁹ | 6.2599 | 2.4088 | 1.2212 | 8.4188 | 1.5313 | 20.8572 |
| −0.040 | 5.50×10¹⁹ | 13.0212 | 4.9788 | 2.5746 | 17.4905 | 3.2251 | 43.5425 |

Between those rows, the 1.0×10¹⁷ holes per cm³ of a net doping of 10¹⁷ have this σ/τ, in the same unit:

```
    0.024470     0.009468     0.004714
    0.009468     0.032943     0.005918
    0.004714     0.005918     0.081241
```

Dividing by ne²/mₑ = 0.2818, also in that unit, gives 1/m in 1/mₑ:

```
    0.08684     0.03360     0.01673
    0.03360     0.11690     0.02100
    0.01673     0.02100     0.28830
```

Its principal masses are 3.4 along [1 1 2], 7.5 along (0.53, 0.83, −0.17) and 15 along [1 −1 0]. The conductivity mass of grains side by side is their harmonic mean, 6.10 mₑ. The Fermi level lies 0.204 eV from the edge, inside the gap, where one parabolic band of free electrons would hold 9.27×10¹⁵ per cm³. The density-of-states mass is therefore (1.00×10¹⁷/9.27×10¹⁵)^(2/3) = 4.88 mₑ.

With four different tenths of the k-points left out of the fit, though never the two at the edges, the conductivity mass is 6.099, 6.126, 6.098 and 6.101. Its largest change, 0.029 mₑ, is taken as the error from the sampling.

For electrons at 300 K, BoltzTraP2 returned these densities and conductivities, with σ/τ in 10¹⁶ S/(m s):

| Fermi level into the band (eV) | Electrons per cm³ | xx | xy | xz | yy | yz | zz |
| --- | --- | --- | --- | --- | --- | --- | --- |
| −0.203 | 1.41×10¹⁶ | 0.0235 | −0.0012 | 0.0025 | 0.0226 | 0.0033 | 0.0548 |
| −0.183 | 3.05×10¹⁶ | 0.0509 | −0.0027 | 0.0055 | 0.0490 | 0.0072 | 0.1188 |
| −0.163 | 6.61×10¹⁶ | 0.1103 | −0.0059 | 0.0119 | 0.1063 | 0.0155 | 0.2574 |
| −0.143 | 1.43×10¹⁷ | 0.2388 | −0.0127 | 0.0259 | 0.2301 | 0.0337 | 0.5575 |
| −0.123 | 3.10×10¹⁷ | 0.5169 | −0.0275 | 0.0560 | 0.4981 | 0.0728 | 1.2066 |
| −0.103 | 6.69×10¹⁷ | 1.1165 | −0.0594 | 0.1209 | 1.0759 | 0.1573 | 2.6062 |
| −0.083 | 1.44×10¹⁸ | 2.4027 | −0.1283 | 0.2600 | 2.3148 | 0.3384 | 5.6070 |
| −0.063 | 3.07×10¹⁸ | 5.1284 | −0.2756 | 0.5546 | 4.9394 | 0.7220 | 11.9616 |
| −0.043 | 6.45×10¹⁸ | 10.7682 | −0.5866 | 1.1631 | 10.3645 | 1.5142 | 25.0890 |
| −0.023 | 1.31×10¹⁹ | 21.9232 | −1.2256 | 2.3618 | 21.0747 | 3.0760 | 50.9743 |
| −0.003 | 2.54×10¹⁹ | 42.3972 | −2.4796 | 4.5456 | 40.6638 | 5.9263 | 98.2226 |
| +0.017 | 4.56×10¹⁹ | 76.2828 | −4.7784 | 8.1118 | 72.8982 | 10.6006 | 175.7430 |
| +0.037 | 7.53×10¹⁹ | 126.2960 | −8.6580 | 13.2630 | 120.0730 | 17.4068 | 288.8110 |

Between those rows, the 1.0×10¹⁷ electrons per cm³ of a net doping of 10¹⁷ have this σ/τ, in the same unit:

```
    0.1668    -0.0089     0.0181
   -0.0089     0.1607     0.0235
    0.0181     0.0235     0.3894
```

Dividing by ne²/mₑ = 0.2818, also in that unit, gives 1/m in 1/mₑ:

```
    0.592    -0.031     0.064
   -0.031     0.570     0.083
    0.064     0.083     1.382
```

Its principal masses are 0.72 along [1 1 2], 1.6 along [1 −1 0] and 1.9 along [1 1 0]. The conductivity mass of grains side by side is their harmonic mean, 1.18 mₑ. The Fermi level lies 0.153 eV from the edge, inside the gap, where one parabolic band of free electrons would hold 6.82×10¹⁶ per cm³. The density-of-states mass is therefore (1.00×10¹⁷/6.82×10¹⁶)^(2/3) = 1.29 mₑ.

With four different tenths of the k-points left out of the fit, though never the two at the edges, the conductivity mass is 1.181, 1.179, 1.179 and 1.180. Its largest change, 0.0012 mₑ, is taken as the error from the sampling. BoltzTraP2's four fits and sums, for both carriers, took 18 s on 4 CPUs (AMD EPYC).

Hotter carriers reach further from the edge, where a band is no longer a parabola and other valleys begin:

| Carriers | T (K) | Lightest | Middle | Heaviest | Conductivity mass | Density-of-states mass |
| --- | --- | --- | --- | --- | --- | --- |
| holes | 300 | 3.41 | 7.46 | 15.4 | 6.10 | 4.88 |
| holes | 600 | 7.32 | 16.4 | 26.6 | 12.8 | 6.19 |
| holes | 900 | 12.4 | 26.0 | over 30 | 20.7 | 6.64 |
| electrons | 300 | 0.717 | 1.63 | 1.87 | 1.18 | 1.29 |
| electrons | 600 | 0.764 | 1.64 | 2.02 | 1.24 | 1.31 |
| electrons | 900 | 0.890 | 1.90 | 2.39 | 1.45 | 1.38 |

### The undoped crystal

A band holds carriers as N = 2(m kT/2πħ²)^(3/2) levels at its edge would, with m the density-of-states mass above. Heat then excites nᵢ = √(N_c N_v) exp(−E_g/2kT) of each kind. The gap is 0.583 + 1.050 = 1.633 eV, with the correction from the dielectric-dependent hybrid of r²SCAN, and is kept at its value for atoms at rest. Hybrids differ in how much exact exchange they mix in, and so in the gap. In the calculation of this polymorph's optics, HSE06 widens it by 1.674 − 0.574 = 1.100 eV. That would multiply nᵢ at 300 K by exp((1.050 − 1.100) eV/2kT), which is about 0.38. That the two agree doesn't bound the gap's error.

| T (K) | N_c (per cm³) | N_v (per cm³) | E_g/2kT | nᵢ (per cm³) | Fermi level above the valence top (eV) |
| --- | --- | --- | --- | --- | --- |
| 300 | 3.68×10¹⁹ | 2.71×10²⁰ | 31.59 | 1.90×10⁶ | 0.842 |
| 600 | 1.07×10²⁰ | 1.09×10²¹ | 15.80 | 4.72×10¹³ | 0.877 |
| 900 | 2.12×10²⁰ | 2.23×10²¹ | 10.53 | 1.84×10¹⁶ | 0.908 |

### The Hall effect

With one kind of carrier alone, a Hall measurement gives n/r in place of the carriers' density n. With one time between collisions, the factor r is 1 for a single parabolic band, and departs from it where bands are warped or where light and heavy carriers conduct together. The sums were taken on a mesh of 75×75×63. For each carrier, S is the sum of v²(−∂f/∂E) along an axis, in 1/mₑ, and A is that of the slopes times the band's curvature in the plane of two axes, in 1/mₑ². For a field along axis 3, r₃ = A₁₂/(S₁S₂), and likewise for the others. None is given where the carriers would have to move along an axis with a mass over 3, since they would hop. A time that changes with energy would raise r. The fit and these sums took 25 s on 16 CPUs (AMD EPYC).

For electrons, axes 1, 2 and 3 lie along [1 1 2], [1 −1 0] and [1 1 0].

| T (K) | Per cm³ | S₁ | S₂ | S₃ | A₂₃ | A₁₃ | A₁₂ | r₁ | r₂ | r₃ |
| --- | --- | --- | --- | --- | --- | --- | --- | --- | --- | --- |
| 300 | 10¹⁷ | 1.395 | 0.6142 | 0.5347 | 0.3270 | 0.7465 | 0.8555 | 1.00 | 1.00 | 1.00 |
| 300 | 10¹⁹ | 1.392 | 0.6157 | 0.5334 | 0.3269 | 0.7432 | 0.8559 | 1.00 | 1.00 | 1.00 |
| 300 | 10²⁰ | 1.367 | 0.6261 | 0.5208 | 0.3236 | 0.7126 | 0.8544 | 0.99 | 1.00 | 1.00 |
| 600 | 10¹⁷ | 1.308 | 0.6081 | 0.4947 | 0.2991 | 0.6582 | 0.8069 | 0.99 | 1.02 | 1.01 |
| 600 | 10¹⁹ | 1.306 | 0.6079 | 0.4935 | 0.2982 | 0.6554 | 0.8053 | 0.99 | 1.02 | 1.01 |
| 600 | 10²⁰ | 1.280 | 0.6044 | 0.4817 | 0.2892 | 0.6299 | 0.7890 | 0.99 | 1.02 | 1.02 |
| 900 | 10¹⁷ | 1.122 | 0.5256 | 0.4195 | 0.2361 | 0.5233 | 0.6602 | 1.07 | 1.11 | 1.12 |
| 900 | 10¹⁹ | 1.118 | 0.5242 | 0.4180 | 0.2348 | 0.5205 | 0.6574 | 1.07 | 1.12 | 1.12 |
| 900 | 10²⁰ | 1.085 | 0.5104 | 0.4046 | 0.2235 | 0.4956 | 0.6316 | 1.08 | 1.13 | 1.14 |

### Limits

A mass's error bar is its largest change when a tenth of the k-points is left out of the fit. That covers the sampling alone, and not the functional or the model. No Boltzmann mobility is given for holes. The holes' conductivity mass is over 3 electron masses, so they would go only about an atomic spacing between collisions, and band transport doesn't describe them. No Boltzmann mobility is given for electrons. It would need the static permittivity and the elastic constants of this cell from DFT. Whether the crystal can be doped is a question for its defects.

## Thermoelectric transport in TaVCu18As3PO24 (S73)

The bands are VASP's, in r²SCAN, with a Hubbard U where the polymorph has one.

The values are those of state S73, which stands for the polymorph. The bands, and any rates of scattering, are those of the calculation of the carriers.

### From the bands alone

The Seebeck coefficient S is the mean entropy that a carrier takes with it, over its charge. It depends on how the time between collisions changes with energy, and not on its size, so with few carriers, all of one kind, the bands nearly settle it. Rigid bands are filled to each doping. Two simple models show how much it hangs on the scattering: one time for all carriers, and a rate in proportion to the density of states, as sound waves give. σ/τ is the conductivity for each second of that one time. A mean S is tr(σS)/tr σ, in which each direction counts by its conductivity, so off-diagonal terms can put it outside the three entries shown. The second model's rate can turn the sign of S, which is that model's doing and no prediction. Where heat excites about as many carriers as the doping gives, electrons and holes cancel in S, which then hangs on the gap and on the ratio of their times.

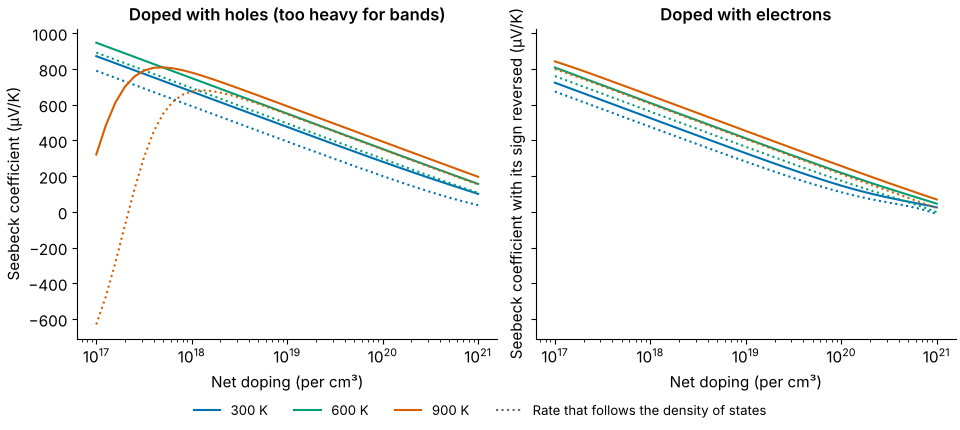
The Seebeck coefficient of TaVCu18As3PO24 (S73) from its bands alone, for grains side by side. Solid lines give every carrier the same time between collisions, and dotted ones a rate of scattering in proportion to the density of states. Where the carriers are too heavy for bands, the values are only formal.

With holes, which are too heavy for band transport, so that these are formal values, BoltzTraP2's sums give the following, with S in μV/K:

| T (K) | Net doping per cm³ | Fermi level into the band (eV) | S xx | S yy | S zz | Mean S | Mean S in the second model | σ/τ (S/(m s)) |
| --- | --- | --- | --- | --- | --- | --- | --- | --- |
| 300 | 10¹⁷ | −0.204 | +880 | +870 | +872 | +872 | +790 | 4.62×10¹⁴ |
| 300 | 3×10¹⁷ | −0.176 | +785 | +775 | +778 | +777 | +695 | 1.39×10¹⁵ |
| 300 | 10¹⁸ | −0.145 | +681 | +672 | +674 | +673 | +592 | 4.62×10¹⁵ |
| 300 | 3×10¹⁸ | −0.116 | +587 | +577 | +579 | +579 | +497 | 1.38×10¹⁶ |
| 300 | 10¹⁹ | −0.085 | +483 | +474 | +476 | +475 | +394 | 4.60×10¹⁶ |
| 300 | 3×10¹⁹ | −0.056 | +390 | +380 | +382 | +382 | +300 | 1.36×10¹⁷ |
| 300 | 10²⁰ | −0.024 | +291 | +280 | +280 | +281 | +200 | 4.38×10¹⁷ |
| 300 | 3×10²⁰ | +0.009 | +207 | +194 | +189 | +192 | +115 | 1.19×10¹⁸ |
| 300 | 10²¹ | +0.051 | +125 | +110 | +91 | +101 | +37 | 3.04×10¹⁸ |
| 600 | 10¹⁷ | −0.481 | +964 | +957 | +939 | +947 | +892 | 2.21×10¹⁴ |
| 600 | 3×10¹⁷ | −0.424 | +870 | +862 | +844 | +852 | +797 | 6.62×10¹⁴ |
| 600 | 10¹⁸ | −0.362 | +766 | +758 | +740 | +749 | +693 | 2.21×10¹⁵ |
| 600 | 3×10¹⁸ | −0.305 | +671 | +663 | +645 | +654 | +599 | 6.62×10¹⁵ |
| 600 | 10¹⁹ | −0.243 | +568 | +560 | +542 | +550 | +495 | 2.20×10¹⁶ |
| 600 | 3×10¹⁹ | −0.186 | +473 | +465 | +447 | +456 | +400 | 6.58×10¹⁶ |
| 600 | 10²⁰ | −0.123 | +370 | +362 | +343 | +352 | +297 | 2.15×10¹⁷ |
| 600 | 3×10²⁰ | −0.063 | +276 | +269 | +249 | +258 | +204 | 6.16×10¹⁷ |
| 600 | 10²¹ | +0.007 | +176 | +169 | +145 | +156 | +106 | 1.75×10¹⁸ |
| 900 | 10¹⁷ | −0.774 | +247 | +374 | +308 | +321 | −630 | 2.05×10¹⁴ |
| 900 | 3×10¹⁷ | −0.691 | +779 | +805 | +774 | +786 | +269 | 4.32×10¹⁴ |
| 900 | 10¹⁸ | −0.598 | +795 | +793 | +769 | +780 | +675 | 1.37×10¹⁵ |
| 900 | 3×10¹⁸ | −0.513 | +712 | +707 | +684 | +694 | +643 | 4.09×10¹⁵ |
| 900 | 10¹⁹ | −0.419 | +609 | +604 | +581 | +592 | +547 | 1.36×10¹⁶ |
| 900 | 3×10¹⁹ | −0.334 | +515 | +510 | +487 | +497 | +453 | 4.07×10¹⁶ |
| 900 | 10²⁰ | −0.240 | +411 | +406 | +383 | +393 | +349 | 1.34×10¹⁷ |
| 900 | 3×10²⁰ | −0.153 | +317 | +312 | +288 | +299 | +255 | 3.90×10¹⁷ |
| 900 | 10²¹ | −0.052 | +215 | +210 | +185 | +196 | +154 | 1.17×10¹⁸ |

With four different tenths of the k-points left out of the fit, the mean S at 300 K and 10¹⁹ holes per cm³ is +474.8, +474.8, +475.3 and +475.0.

With electrons, BoltzTraP2's sums give the following, with S in μV/K:

| T (K) | Net doping per cm³ | Fermi level into the band (eV) | S xx | S yy | S zz | Mean S | Mean S in the second model | σ/τ (S/(m s)) |
| --- | --- | --- | --- | --- | --- | --- | --- | --- |
| 300 | 10¹⁷ | −0.153 | −726 | −723 | −722 | −723 | −674 | 2.39×10¹⁵ |
| 300 | 3×10¹⁷ | −0.124 | −632 | −628 | −627 | −629 | −579 | 7.17×10¹⁵ |
| 300 | 10¹⁸ | −0.093 | −528 | −525 | −524 | −525 | −476 | 2.39×10¹⁶ |
| 300 | 3×10¹⁸ | −0.064 | −434 | −431 | −429 | −431 | −382 | 7.17×10¹⁶ |
| 300 | 10¹⁹ | −0.031 | −331 | −328 | −327 | −328 | −281 | 2.39×10¹⁷ |
| 300 | 3×10¹⁹ | +0.002 | −241 | −237 | −237 | −238 | −194 | 7.14×10¹⁷ |
| 300 | 10²⁰ | +0.050 | −150 | −146 | −146 | −147 | −110 | 2.36×10¹⁸ |
| 300 | 3×10²⁰ | +0.120 | −84 | −81 | −82 | −82 | −54 | 6.93×10¹⁸ |
| 300 | 10²¹ | +0.262 | −20 | −21 | −30 | −25 | +12 | 1.92×10¹⁹ |
| 600 | 10¹⁷ | −0.361 | −810 | −806 | −809 | −808 | −760 | 2.27×10¹⁵ |
| 600 | 3×10¹⁷ | −0.304 | −715 | −712 | −714 | −714 | −666 | 6.79×10¹⁵ |
| 600 | 10¹⁸ | −0.241 | −611 | −608 | −610 | −610 | −562 | 2.26×10¹⁶ |
| 600 | 3×10¹⁸ | −0.184 | −517 | −513 | −516 | −515 | −467 | 6.79×10¹⁶ |
| 600 | 10¹⁹ | −0.121 | −413 | −410 | −412 | −412 | −364 | 2.26×10¹⁷ |
| 600 | 3×10¹⁹ | −0.061 | −320 | −317 | −319 | −319 | −272 | 6.76×10¹⁷ |
| 600 | 10²⁰ | +0.013 | −220 | −217 | −220 | −219 | −174 | 2.22×10¹⁸ |
| 600 | 3×10²⁰ | +0.100 | −133 | −131 | −136 | −133 | −92 | 6.37×10¹⁸ |
| 600 | 10²¹ | +0.241 | −39 | −40 | −51 | −46 | +1 | 1.61×10¹⁹ |
| 900 | 10¹⁷ | −0.592 | −842 | −838 | −845 | −842 | −800 | 2.01×10¹⁵ |
| 900 | 3×10¹⁷ | −0.509 | −753 | −751 | −757 | −754 | −709 | 5.85×10¹⁵ |
| 900 | 10¹⁸ | −0.415 | −650 | −648 | −654 | −651 | −605 | 1.94×10¹⁶ |
| 900 | 3×10¹⁸ | −0.330 | −556 | −554 | −559 | −557 | −511 | 5.82×10¹⁶ |
| 900 | 10¹⁹ | −0.236 | −452 | −450 | −456 | −453 | −407 | 1.94×10¹⁷ |
| 900 | 3×10¹⁹ | −0.148 | −358 | −356 | −362 | −359 | −313 | 5.77×10¹⁷ |
| 900 | 10²⁰ | −0.047 | −255 | −253 | −260 | −257 | −211 | 1.88×10¹⁸ |
| 900 | 3×10²⁰ | +0.059 | −163 | −161 | −169 | −165 | −121 | 5.24×10¹⁸ |
| 900 | 10²¹ | +0.208 | −63 | −64 | −74 | −69 | −21 | 1.29×10¹⁹ |

With four different tenths of the k-points left out of the fit, the mean S at 300 K and 10¹⁹ electrons per cm³ is −328.6, −328.5, −328.5 and −328.3.

### Limits

The error bar on a Seebeck coefficient from the bands alone is its largest change when a tenth of the k-points is left out of the fit. That covers the sampling alone, and not the functional or the model. No power factor is given for holes. The holes' conductivity mass is over 3 electron masses, so they would go only about an atomic spacing between collisions, and band transport doesn't describe them. No power factor is given for electrons. It would need the static permittivity and the elastic constants of this cell from DFT. The holes are so heavy that they may hop, and the Seebeck coefficient of a band then doesn't apply. The bands are taken as rigid, and as they are at 0 K. Whether the crystal can be doped so far, or survives these temperatures, isn't decided here.
